# Simulated properties of Ta5Sb4As5Se8N18, polymorph F3

The nominal charges in Ta5Sb4As5Se8N18 are Ta +5, Sb +5, As +5, Se -2 and N -3. A structure search gave the polymorphs and their orderings their names. “The learned potential” is the interatomic potential of that search. These logs supplement a report on the compound, whose other calculations supply the inputs that aren't derived here.

F3-1, one ordering of polymorph F3, as partly relaxed in r²SCAN+rVV10 with no U, in fractional coordinates:
P1; a 3.573, b 11.643, c 21.455, α 96.5, β 93.1, γ 98.8
Ta 0.156 0.950 0.809
Ta 0.499 0.628 0.822
Ta 0.877 0.435 0.743
Ta 0.343 0.300 0.843
Ta 0.728 0.134 0.748
Sb 0.303 0.008 0.162
Sb 0.058 0.621 0.019
Sb 0.646 0.676 0.211
Sb 0.509 0.434 0.161
As 0.238 0.213 0.661
As 0.720 0.949 0.003
As 0.302 0.083 0.048
As 0.972 0.420 0.072
As 0.724 0.023 0.900
Se 0.343 0.431 0.649
Se 0.892 0.159 0.203
Se 0.471 0.507 0.924
Se 0.135 0.987 0.687
Se 0.098 0.779 0.890
Se 0.838 0.233 0.930
Se 0.565 0.802 0.755
Se 0.648 0.746 0.102
N 0.468 0.023 0.361
N 0.012 0.690 0.616
N 0.563 0.518 0.472
N 0.827 0.300 0.798
N 0.547 0.316 0.340
N 0.296 0.959 0.325
N 0.971 0.600 0.779
N 0.218 0.178 0.487
N 0.398 0.447 0.791
N 0.082 0.235 0.459
N 0.704 0.927 0.493
N 0.212 0.667 0.365
N 0.118 0.717 0.406
N 0.626 0.958 0.540
N 0.652 0.405 0.329
N 0.709 0.465 0.501
N 0.141 0.714 0.573
N 0.246 0.131 0.807
Ta has 5 to 7 Se/N at 1.96–2.78 Å; Sb has 1 to 4 Se/N at 2.56–3.94 Å (uncounted ones from 3.49); As has 0 to 2 Se at 2.42–2.73 Å; N–N contacts of 1.10 Å; As–As contacts of 2.46–2.48 Å.
By those neighbours, the Ta polyhedra share corners and edges with one another and form sheets; the Sb polyhedra share corners and edges with one another and form chains; no two As share an anion. All the bonds between cations and anions together form isolated groups and sheets.

A calculation below may use another cell or other axes, or relax the structure again.

## Charges and bonding of Ta5Sb4As5Se8N18 in polymorph F3

Values are for ordering F3-1 (P1) alone. It stands for 100% of this polymorph's weight at 300 K, which includes any orderings that have no DFT of their own.

Bader's analysis divides space at the surfaces across which the electron density has no gradient, so that each nucleus has a basin. The basins were found in the density of all electrons, rebuilt from the projector-augmented waves, with the weights of Yu and Trinkle in critic2. The smooth valence density was then added up in them, since a grid can't resolve the cusps at the nuclei.

The cell has 40 atoms, and these vectors in Å, which fix the axes x, y and z and all fractional coordinates: a₁ = (3.5735, -0.0002, 0.0001); a₂ = (-1.7850, 11.5057, 0.0054); a₃ = (-1.1778, -2.6553, 21.2576). The density is that of r²SCAN+rVV10 in VASP at 600 eV, on a 9×3×2 mesh of k-points, and is tabulated on a grid of 54×180×320 points.

```
       N       E                     dE             d eps       ncg     rms          rms(c)
DAV:   1    -0.716014759962E+03   -0.71601E+03   -0.14389E+01 20552   0.202E+01    0.752E+01
DAV:   2    -0.715586728432E+03    0.42803E+00   -0.17446E+00 21376   0.145E+01    0.509E+01
DAV:   3    -0.716266186489E+03   -0.67946E+00   -0.48047E+00 22120   0.210E+01    0.431E+00
DAV:   4    -0.715523739416E+03    0.74245E+00   -0.93925E-01 21856   0.106E+01    0.113E+00
DAV:   5    -0.715549780576E+03   -0.26041E-01   -0.21163E-01 22224   0.236E+00    0.211E+00
DAV:   6    -0.715552490830E+03   -0.27103E-02   -0.53563E-02 22528   0.118E+00    0.633E-01
DAV:   7    -0.715552383170E+03    0.10766E-03   -0.11539E-02 21984   0.728E-01    0.704E-01
DAV:   8    -0.715552520194E+03   -0.13702E-03   -0.36168E-03 22504   0.380E-01    0.115E-01
DAV:   9    -0.715552585377E+03   -0.65184E-04   -0.10290E-03 19832   0.164E-01    0.902E-02
DAV:  10    -0.715552591844E+03   -0.64669E-05   -0.36459E-04 14608   0.120E-01    0.174E-02
DAV:  11    -0.715552592452E+03   -0.60835E-06   -0.14223E-04 12008   0.813E-02    0.120E-02
DAV:  12    -0.715552593441E+03   -0.98832E-06   -0.53408E-05 10784   0.711E-02
   1 F= -.71555259E+03 E0= -.71554419E+03  d E =-.167989E-01
```

This is critic2's table, with the atoms in order of atomic number. Volumes are in bohr³, each of 0.14818 Å³. The last column has the valence electrons in each basin, and the columns cp, ncp and mult, which label the sites, aren't used. Nor are Pop and Lap, the sums of the whole density and its Laplacian, which the cusps spoil.

```
* Integrated atomic properties
# Integrable properties 1 to 4
# Id   cp   ncp   Name  Z   mult     Volume            Pop             Lap          electrons
  1    1    1      N    7   --   1.40025249E+02  6.99062096E+00 -1.65187677E-01  4.99241004E+00
  2    2    2      N    7   --   1.19821865E+02  7.05906345E+00  9.26600750E-02  5.04905435E+00
  3    3    3      N    7   --   1.32207175E+02  7.00839871E+00 -2.71650467E-01  5.00070560E+00
  4    4    4      N    7   --   7.21584066E+01  8.56776395E+00 -4.79020603E-01  6.56246930E+00
  5    5    5      N    7   --   1.34791022E+02  7.00195669E+00  1.29555649E-02  5.00201777E+00
  6    6    6      N    7   --   1.42398046E+02  7.04014184E+00  3.90577007E-01  5.02685076E+00
  7    7    7      N    7   --   9.16115483E+01  8.43136187E+00 -1.15361667E+00  6.42142094E+00
  8    8    8      N    7   --   1.32833265E+02  7.01064602E+00  6.25059986E-02  4.97491123E+00
  9    9    9      N    7   --   7.23249511E+01  8.51863082E+00 -3.10801492E+00  6.51881653E+00
  10   10   10     N    7   --   1.31692938E+02  7.01635325E+00 -5.40983698E-02  5.03383909E+00
  11   11   11     N    7   --   1.38866014E+02  7.01776873E+00  2.45498307E-01  4.99003777E+00
  12   12   12     N    7   --   1.36473243E+02  7.03865616E+00  5.40321234E-01  5.03713677E+00
  13   13   13     N    7   --   1.38562744E+02  6.98769648E+00 -5.38821877E-02  4.97514250E+00
  14   14   14     N    7   --   1.28675498E+02  7.00846433E+00 -3.34311859E-01  5.02065564E+00
  15   15   15     N    7   --   1.41248431E+02  7.00975303E+00  1.42435930E-02  5.01697476E+00
  16   16   16     N    7   --   1.24764313E+02  6.98598467E+00  1.39493143E-01  5.00987941E+00
  17   17   17     N    7   --   1.35576330E+02  6.95176460E+00  2.25899787E-02  4.97458661E+00
  18   18   18     N    7   --   7.49137485E+01  8.54041453E+00 -1.48343936E+00  6.54740842E+00
  19   19   19     As   33  --   1.99485206E+02  3.20549549E+01 -9.16784809E-01  1.52824132E+01
  20   20   20     As   33  --   1.55781271E+02  3.72794152E+01 -1.74650471E+00  1.49212263E+01
  21   21   21     As   33  --   1.81004079E+02  3.19456695E+01 -2.15163219E-01  1.51019678E+01
  22   22   22     As   33  --   1.91084402E+02  3.19236525E+01 -3.41539262E-01  1.53338519E+01
  23   23   23     As   33  --   1.37171731E+02  4.27697267E+01  6.24670709E-01  1.51823951E+01
  24   24   24     Se   34  --   2.32619419E+02  3.31509833E+01  3.63878660E-01  6.72814230E+00
  25   25   25     Se   34  --   2.43588669E+02  3.38164959E+01  2.06388249E-01  6.59854021E+00
  26   26   26     Se   34  --   1.87158629E+02  3.35018972E+01 -1.81244622E+00  6.83866708E+00
  27   27   27     Se   34  --   1.91113420E+02  3.40575948E+01 -8.80623282E-01  6.71275919E+00
  28   28   28     Se   34  --   1.77650643E+02  3.41882783E+01  7.86016348E-03  6.84586161E+00
  29   29   29     Se   34  --   1.84191883E+02  3.42174986E+01  2.32717146E-01  6.60445939E+00
  30   30   30     Se   34  --   1.78858608E+02  3.31761694E+01 -2.05575366E+00  6.72705684E+00
  31   31   31     Se   34  --   1.86071323E+02  3.39578738E+01  7.91963054E-01  6.62960541E+00
  32   32   32     Sb   51  --   1.94042261E+02  4.86200458E+01 -4.53256428E-01  1.42660615E+01
  33   33   33     Sb   51  --   1.61344309E+02  5.42179136E+01  1.05283686E+00  1.41674210E+01
  34   34   34     Sb   51  --   2.70436379E+02  4.88949174E+01 -4.02376370E-01  1.46989135E+01
  35   35   35     Sb   51  --   2.23629358E+02  4.87101880E+01 -3.54824822E-01  1.46831601E+01
  36   36   36     Ta   73  --   9.17456048E+01  6.96927527E+01  2.51602765E+00  1.13422377E+01
  37   37   37     Ta   73  --   8.03078387E+01  1.12860873E+02  5.17067178E+00  1.07404126E+01
  38   38   38     Ta   73  --   7.72028301E+01  6.98261624E+01  7.41501805E-01  1.06289610E+01
  39   39   39     Ta   73  --   7.53692203E+01  6.90259021E+01  2.65398372E+00  1.06375284E+01
  40   40   40     Ta   73  --   8.96179424E+01  6.81365594E+01  3.99150195E-01  1.11740403E+01
------------------------------------------------------------------------------------------------
  Sum                            5.89841982E+03  1.16821096E+03 -2.61933253E-11  3.38000000E+02
```

critic2 took 17.3 s, reading the grids included, with 16 threads (AMD EPYC).

The basins hold 338.000 of the cell's 338 valence electrons, and fill 874.06 of its 874.06 Å³. An atom's charge is the valence count that the calculation gives it, less the electrons N in its basin. Its radius is that of a sphere of the basin's volume.

| Site | Atoms | Fractional position | Valence | N | Charge (e) | Volume (Å³) | Radius (Å) |
| --- | --- | --- | --- | --- | --- | --- | --- |
| Ta1 | 1 | 0.156 0.950 0.809 | 13 | 11.342 | +1.658 | 13.60 | 1.48 |
| Ta2 | 1 | 0.499 0.628 0.822 | 13 | 10.740 | +2.260 | 11.90 | 1.42 |
| Ta3 | 1 | 0.877 0.435 0.743 | 13 | 10.629 | +2.371 | 11.44 | 1.40 |
| Ta4 | 1 | 0.343 0.300 0.843 | 13 | 10.637 | +2.363 | 11.17 | 1.39 |
| Ta5 | 1 | 0.728 0.134 0.748 | 13 | 11.174 | +1.826 | 13.28 | 1.47 |
| Sb1 | 1 | 0.303 0.008 0.162 | 15 | 14.266 | +0.734 | 28.75 | 1.90 |
| Sb2 | 1 | 0.058 0.621 0.019 | 15 | 14.167 | +0.833 | 23.91 | 1.79 |
| Sb3 | 1 | 0.646 0.676 0.211 | 15 | 14.699 | +0.301 | 40.07 | 2.12 |
| Sb4 | 1 | 0.509 0.434 0.161 | 15 | 14.683 | +0.317 | 33.14 | 1.99 |
| As1 | 1 | 0.238 0.213 0.661 | 15 | 15.282 | -0.282 | 29.56 | 1.92 |
| As2 | 1 | 0.720 0.949 0.003 | 15 | 14.921 | +0.079 | 23.08 | 1.77 |
| As3 | 1 | 0.302 0.083 0.048 | 15 | 15.102 | -0.102 | 26.82 | 1.86 |
| As4 | 1 | 0.973 0.420 0.072 | 15 | 15.334 | -0.334 | 28.32 | 1.89 |
| As5 | 1 | 0.724 0.023 0.900 | 15 | 15.182 | -0.182 | 20.33 | 1.69 |
| Se1 | 1 | 0.343 0.431 0.649 | 6 | 6.728 | -0.728 | 34.47 | 2.02 |
| Se2 | 1 | 0.892 0.159 0.203 | 6 | 6.598 | -0.598 | 36.10 | 2.05 |
| Se3 | 1 | 0.471 0.507 0.924 | 6 | 6.839 | -0.839 | 27.73 | 1.88 |
| Se4 | 1 | 0.135 0.987 0.687 | 6 | 6.713 | -0.713 | 28.32 | 1.89 |
| Se5 | 1 | 0.098 0.779 0.890 | 6 | 6.846 | -0.846 | 26.33 | 1.85 |
| Se6 | 1 | 0.838 0.233 0.930 | 6 | 6.604 | -0.604 | 27.29 | 1.87 |
| Se7 | 1 | 0.565 0.802 0.755 | 6 | 6.727 | -0.727 | 26.50 | 1.85 |
| Se8 | 1 | 0.648 0.746 0.102 | 6 | 6.630 | -0.630 | 27.57 | 1.87 |
| N1 | 1 | 0.468 0.023 0.361 | 5 | 4.992 | +0.008 | 20.75 | 1.70 |
| N2 | 1 | 0.012 0.690 0.616 | 5 | 5.049 | -0.049 | 17.76 | 1.62 |
| N3 | 1 | 0.563 0.518 0.472 | 5 | 5.001 | -0.001 | 19.59 | 1.67 |
| N4 | 1 | 0.827 0.300 0.798 | 5 | 6.562 | -1.562 | 10.69 | 1.37 |
| N5 | 1 | 0.547 0.316 0.340 | 5 | 5.002 | -0.002 | 19.97 | 1.68 |
| N6 | 1 | 0.296 0.959 0.325 | 5 | 5.027 | -0.027 | 21.10 | 1.71 |
| N7 | 1 | 0.971 0.600 0.779 | 5 | 6.421 | -1.421 | 13.58 | 1.48 |
| N8 | 1 | 0.218 0.178 0.487 | 5 | 4.975 | +0.025 | 19.68 | 1.67 |
| N9 | 1 | 0.398 0.447 0.791 | 5 | 6.519 | -1.519 | 10.72 | 1.37 |
| N10 | 1 | 0.082 0.235 0.459 | 5 | 5.034 | -0.034 | 19.51 | 1.67 |
| N11 | 1 | 0.704 0.927 0.493 | 5 | 4.990 | +0.010 | 20.58 | 1.70 |
| N12 | 1 | 0.212 0.667 0.365 | 5 | 5.037 | -0.037 | 20.22 | 1.69 |
| N13 | 1 | 0.118 0.717 0.406 | 5 | 4.975 | +0.025 | 20.53 | 1.70 |
| N14 | 1 | 0.626 0.958 0.540 | 5 | 5.021 | -0.021 | 19.07 | 1.66 |
| N15 | 1 | 0.652 0.405 0.329 | 5 | 5.017 | -0.017 | 20.93 | 1.71 |
| N16 | 1 | 0.709 0.465 0.501 | 5 | 5.010 | -0.010 | 18.49 | 1.64 |
| N17 | 1 | 0.141 0.714 0.573 | 5 | 4.975 | +0.025 | 20.09 | 1.69 |
| N18 | 1 | 0.246 0.131 0.807 | 5 | 6.547 | -1.547 | 11.10 | 1.38 |

For an error bar the charges were found again in r²SCAN with lighter settings: 500 eV, a 7×2×1 mesh, a grid of 48×144×256 points and no rVV10.

```
* Integrated atomic properties
# Integrable properties 1 to 4
# Id   cp   ncp   Name  Z   mult     Volume            Pop             Lap          electrons
  1    1    1      N    7   --   1.40087533E+02  6.94105876E+00 -2.74978983E-02  4.99502368E+00
  2    2    2      N    7   --   1.18738949E+02  6.91728389E+00 -1.01481754E-01  4.97365422E+00
  3    3    3      N    7   --   1.32088141E+02  6.98904101E+00  7.47975830E-02  5.00654576E+00
  4    4    4      N    7   --   7.21424595E+01  8.55686320E+00  3.67965098E-01  6.56038218E+00
  5    5    5      N    7   --   1.34950307E+02  6.99455865E+00  2.02634689E-01  5.01093380E+00
  6    6    6      N    7   --   1.42419896E+02  7.05172170E+00  1.32131596E-01  5.02363829E+00
  7    7    7      N    7   --   9.16245038E+01  8.37704053E+00 -1.64250755E-01  6.42065237E+00
  8    8    8      N    7   --   1.32178651E+02  6.89722131E+00 -2.60037910E-02  4.94254534E+00
  9    9    9      N    7   --   7.21102531E+01  8.50100958E+00  6.28901182E-01  6.51514834E+00
  10   10   10     N    7   --   1.32468266E+02  7.05408918E+00 -5.01521234E-02  5.06545964E+00
  11   11   11     N    7   --   1.38226229E+02  6.94515716E+00 -6.57554777E-02  4.96766498E+00
  12   12   12     N    7   --   1.36445998E+02  7.03529915E+00  9.17285648E-02  5.04939103E+00
  13   13   13     N    7   --   1.38622019E+02  6.95793280E+00 -7.30011625E-03  4.96390035E+00
  14   14   14     N    7   --   1.29171629E+02  7.14886338E+00 -7.86206643E-02  5.04225123E+00
  15   15   15     N    7   --   1.40911825E+02  6.98951784E+00 -2.42991771E-01  5.00837024E+00
  16   16   16     N    7   --   1.24750896E+02  7.01880435E+00  1.34689860E-01  5.00354313E+00
  17   17   17     N    7   --   1.36655568E+02  7.03514152E+00 -2.77277854E-02  5.04881630E+00
  18   18   18     N    7   --   7.46249867E+01  8.56252552E+00 -2.86400580E+00  6.54269638E+00
  19   19   19     As   33  --   1.98827049E+02  3.18294454E+01 -6.30976725E-01  1.52701568E+01
  20   20   20     As   33  --   1.55576154E+02  3.15063553E+01 -1.84342658E-01  1.49161132E+01
  21   21   21     As   33  --   1.80936245E+02  3.16418534E+01 -1.27134430E-01  1.50996636E+01
  22   22   22     As   33  --   1.91325711E+02  3.17076777E+01 -4.89852313E-02  1.53413213E+01
  23   23   23     As   33  --   1.37179536E+02  3.15750718E+01  3.05607361E-01  1.51819288E+01
  24   24   24     Se   34  --   2.32272339E+02  3.39066300E+01  1.55103176E-01  6.72185100E+00
  25   25   25     Se   34  --   2.43682998E+02  4.18331158E+01  8.79622407E-01  6.59577332E+00
  26   26   26     Se   34  --   1.87334655E+02  3.33304185E+01  1.26308855E-02  6.84886297E+00
  27   27   27     Se   34  --   1.90492798E+02  3.36595154E+01 -1.45143230E+00  6.70389095E+00
  28   28   28     Se   34  --   1.77073697E+02  3.40552482E+01 -4.36844037E-01  6.83407253E+00
  29   29   29     Se   34  --   1.83610175E+02  3.31329467E+01 -1.11553551E-01  6.59267576E+00
  30   30   30     Se   34  --   1.78709968E+02  3.31711301E+01  2.20793762E-01  6.72285104E+00
  31   31   31     Se   34  --   1.86340528E+02  3.34993660E+01  7.42541474E-02  6.63949433E+00
  32   32   32     Sb   51  --   1.93638192E+02  4.75608924E+01 -2.86307057E-01  1.42588609E+01
  33   33   33     Sb   51  --   1.61421972E+02  4.83978848E+01  9.73359086E-02  1.41694438E+01
  34   34   34     Sb   51  --   2.71333432E+02  5.09704110E+01 -4.24989730E-01  1.47212266E+01
  35   35   35     Sb   51  --   2.23884230E+02  4.83930705E+01 -4.25420967E-01  1.46867123E+01
  36   36   36     Ta   73  --   9.18017229E+01  7.01497969E+01  4.26766373E+00  1.13398109E+01
  37   37   37     Ta   73  --   8.07359912E+01  6.41752233E+01  2.34329758E-02  1.07469724E+01
  38   38   38     Ta   73  --   7.77383440E+01  6.50191075E+01  1.49700868E-01  1.06366446E+01
  39   39   39     Ta   73  --   7.56067775E+01  6.71502110E+01 -7.99935706E-02  1.06410202E+01
  40   40   40     Ta   73  --   9.06791912E+01  6.50674825E+01  4.47744088E-02  1.11900426E+01
------------------------------------------------------------------------------------------------
  Sum                            5.89841982E+03  1.09370598E+03  6.13983170E-12  3.38000007E+02
```

critic2 took 4.8 s, reading the grids included, with 16 threads (AMD EPYC).

The error bar is the size of the change in each element's mean. It covers the settings, but neither the functional nor the choice of how to divide space.

| Element | First run (e) | Lighter settings (e) | ± |
| --- | --- | --- | --- |
| Ta | +2.095 | +2.089 | 0.006 |
| Sb | +0.546 | +0.541 | 0.005 |
| As | -0.164 | -0.162 | 0.003 |
| Se | -0.711 | -0.707 | 0.003 |
| N | -0.342 | -0.341 | 0.001 |

Hirshfeld's rule divides space otherwise. It shares the density at each point among the atoms in proportion to their free, neutral densities, and usually gives smaller charges. Here it was applied to the smooth valence density of the first run.

```
* Integrated atomic properties
# Integrable properties 1 to 4
# Id   cp   ncp   Name  Z   mult     Volume            Pop             Lap          electrons
  1    1    1      N    7   --   1.40591415E+02  6.98895287E+00 -5.25232425E-03  4.99071587E+00
  2    2    2      N    7   --   1.17558376E+02  7.00511914E+00 -1.03261631E-01  4.99481038E+00
  3    3    3      N    7   --   1.30004863E+02  7.01466370E+00 -2.52459389E-02  5.00700869E+00
  4    4    4      N    7   --   4.51042473E+01  7.35455127E+00 -1.76718086E+00  5.32802836E+00
  5    5    5      N    7   --   1.35270539E+02  6.99485138E+00 -2.35483095E-02  4.99482842E+00
  6    6    6      N    7   --   1.37737370E+02  7.02245078E+00 -1.05744154E-01  5.00916433E+00
  7    7    7      N    7   --   5.66945777E+01  7.35475143E+00 -1.56813732E+00  5.32458225E+00
  8    8    8      N    7   --   1.31626993E+02  7.03300333E+00 -3.19069485E-02  4.99734055E+00
  9    9    9      N    7   --   4.62355203E+01  7.34687298E+00 -1.79525328E+00  5.32848644E+00
  10   10   10     N    7   --   1.31191402E+02  6.98768977E+00 -8.56948110E-03  5.00513317E+00
  11   11   11     N    7   --   1.37907844E+02  7.03534707E+00 -1.35855024E-02  5.00767091E+00
  12   12   12     N    7   --   1.32502408E+02  7.00970348E+00 -8.38986874E-02  5.00818144E+00
  13   13   13     N    7   --   1.39565223E+02  7.00316462E+00  1.09870213E-02  4.99062690E+00
  14   14   14     N    7   --   1.27790712E+02  6.98301165E+00 -4.18127228E-02  4.99508724E+00
  15   15   15     N    7   --   1.35590229E+02  7.00023822E+00 -8.19070018E-02  5.00747868E+00
  16   16   16     N    7   --   1.24987272E+02  6.97269358E+00 -2.17953496E-02  4.99648684E+00
  17   17   17     N    7   --   1.32606349E+02  6.98412332E+00 -3.37861850E-02  5.00700064E+00
  18   18   18     N    7   --   4.79386714E+01  7.32203366E+00 -1.83777570E+00  5.31270960E+00
  19   19   19     As   33  --   1.90088663E+02  3.18015922E+01 -6.27943944E-02  1.49834396E+01
  20   20   20     As   33  --   1.59371809E+02  3.73455908E+01  8.55827119E-02  1.49822552E+01
  21   21   21     As   33  --   1.77474882E+02  3.18688065E+01 -2.11267028E-02  1.50131734E+01
  22   22   22     As   33  --   1.79840190E+02  3.16609310E+01 -1.99316915E-01  1.50334567E+01
  23   23   23     As   33  --   1.30828559E+02  4.25489057E+01 -6.76660502E-02  1.49103188E+01
  24   24   24     Se   34  --   2.01764269E+02  3.25339875E+01 -5.98049781E-01  6.13946539E+00
  25   25   25     Se   34  --   2.12988771E+02  3.33607510E+01 -5.37360790E-01  6.16053985E+00
  26   26   26     Se   34  --   1.51880100E+02  3.27992128E+01 -8.75109482E-01  6.15704721E+00
  27   27   27     Se   34  --   1.71421131E+02  3.34069142E+01 -6.04377745E-01  6.09122001E+00
  28   28   28     Se   34  --   1.47727502E+02  3.34883909E+01 -8.43404829E-01  6.16931087E+00
  29   29   29     Se   34  --   1.61060951E+02  3.36749487E+01 -6.39538803E-01  6.09734516E+00
  30   30   30     Se   34  --   1.55734151E+02  3.25211850E+01 -5.99821566E-01  6.09673563E+00
  31   31   31     Se   34  --   1.61532396E+02  3.34398334E+01 -7.38238166E-01  6.13260575E+00
  32   32   32     Sb   51  --   2.28729419E+02  4.91843251E+01  7.27359913E-01  1.48237397E+01
  33   33   33     Sb   51  --   1.92905415E+02  5.48314944E+01  8.49484644E-01  1.47734027E+01
  34   34   34     Sb   51  --   2.88269519E+02  4.91055437E+01  3.83548278E-01  1.49012797E+01
  35   35   35     Sb   51  --   2.40965357E+02  4.89684235E+01  3.29900387E-01  1.49664729E+01
  36   36   36     Ta   73  --   1.38471079E+02  7.11864193E+01  1.60216067E+00  1.28384747E+01
  37   37   37     Ta   73  --   1.45177057E+02  1.14706278E+02  2.32940744E+00  1.25756940E+01
  38   38   38     Ta   73  --   1.42874775E+02  7.17355807E+01  2.53648471E+00  1.25509161E+01
  39   39   39     Ta   73  --   1.33516181E+02  7.09403492E+01  2.57905987E+00  1.25559796E+01
  40   40   40     Ta   73  --   1.34893629E+02  6.96882787E+01  1.90149097E+00  1.27417860E+01
------------------------------------------------------------------------------------------------
  Sum                            5.89841982E+03  1.16821096E+03  4.80994133E-10  3.38000000E+02
```

critic2 took 23.4 s, reading the grids included, with 16 threads (AMD EPYC).

| Element | Valence | Mean N | Hirshfeld charge (e) | Bader charge (e) |
| --- | --- | --- | --- | --- |
| Ta | 13 | 12.653 | +0.347 | +2.095 |
| Sb | 15 | 14.866 | +0.134 | +0.546 |
| As | 15 | 14.985 | +0.015 | -0.164 |
| Se | 6 | 6.131 | -0.131 | -0.711 |
| N | 5 | 5.073 | -0.073 | -0.342 |

The nominal charges are oxidation states that were assumed with the composition, and not calculated, so they need not be this structure's. Against them the mean Bader charges are Ta +2.10 for +5 (42%), Sb +0.55 for +5 (11%), As -0.16 for +5 (the opposite sign), Se -0.71 for -2 (36%) and N -0.34 for -3 (11%).

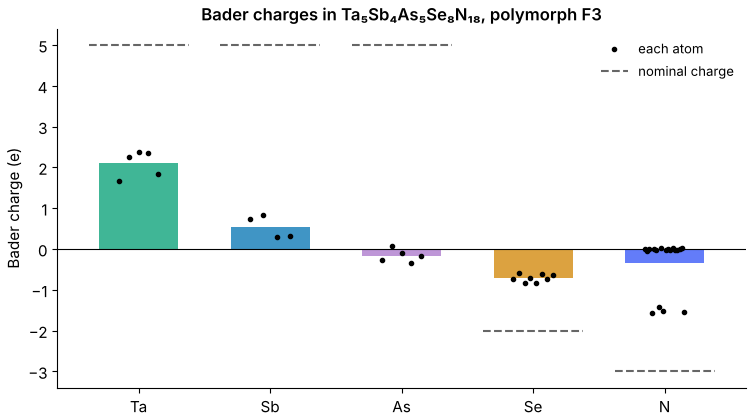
The Bader charge of each atom (dots) and each element's mean (bars), with the assumed nominal charges (dashed).

Neighbours are pairs with no third atom in the sphere that they span, and within 1.2 times either atom's nearest distance, with each distance scaled by the two covalent radii. A contact with under a fifth of the density of the densest one between the same elements is left out, as is one whose line dips twice. Along each pair's straight line the density of all electrons was interpolated, and its least value found. That lies close to the bond critical point of an unbent bond. It is low where closed shells touch, and higher where electrons are shared. Its place divides the distance into two radii.

| Pair | Distance (Å) | In the cell | Least density (e/Å³) | First radius (Å) | Second radius (Å) |
| --- | --- | --- | --- | --- | --- |
| N10–N8 | 1.097 | 1 | 4.815 | 0.55 | 0.55 |
| N12–N13 | 1.097 | 1 | 4.813 | 0.55 | 0.55 |
| N16–N3 | 1.097 | 1 | 4.816 | 0.55 | 0.55 |
| N1–N6 | 1.098 | 1 | 4.810 | 0.55 | 0.55 |
| N11–N14 | 1.098 | 1 | 4.812 | 0.55 | 0.55 |
| N15–N5 | 1.098 | 1 | 4.809 | 0.55 | 0.55 |
| N17–N2 | 1.098 | 1 | 4.807 | 0.55 | 0.55 |
| Ta3–N7 | 1.963 | 1 | 1.077 | 1.04 | 0.92 |
| Ta4–N18 | 2.010 | 1 | 0.943 | 1.07 | 0.94 |
| Ta2–N7 | 2.019 | 1 | 0.923 | 1.07 | 0.95 |
| Ta2–N7 | 2.020 | 1 | 0.921 | 1.07 | 0.95 |
| Ta4–N4 | 2.032 | 2 | 0.904 | 1.08 | 0.96 |
| Ta3–N9 | 2.048 | 2 | 0.884 | 1.09 | 0.96 |
| Ta3–N4 | 2.053 | 1 | 0.879 | 1.09 | 0.96 |
| Ta5–N4 | 2.069 | 1 | 0.809 | 1.10 | 0.97 |
| Ta1–N18 | 2.078 | 1 | 0.787 | 1.08 | 1.00 |
| Ta2–N9 | 2.115 | 1 | 0.748 | 1.10 | 1.02 |
| Ta4–N9 | 2.141 | 1 | 0.707 | 1.11 | 1.03 |
| Ta5–N18 | 2.196 | 2 | 0.622 | 1.14 | 1.05 |
| As2–As5 | 2.460 | 1 | 0.559 | 1.21 | 1.25 |
| As2–As3 | 2.479 | 1 | 0.542 | 1.24 | 1.24 |
| As2–As3 | 2.480 | 1 | 0.541 | 1.24 | 1.24 |
| Sb4–As4 | 2.594 | 2 | 0.498 | 1.30 | 1.30 |
| Sb1–As3 | 2.694 | 1 | 0.448 | 1.35 | 1.35 |
| Sb2–As4 | 2.705 | 1 | 0.435 | 1.35 | 1.35 |
| As5–Se6 | 2.423 | 1 | 0.588 | 1.16 | 1.26 |
| As1–Se1 | 2.548 | 1 | 0.443 | 1.20 | 1.35 |
| As1–Se4 | 2.730 | 1 | 0.307 | 1.28 | 1.45 |
| Sb3–Se8 | 2.560 | 1 | 0.510 | 1.23 | 1.33 |
| Sb1–Se2 | 2.570 | 1 | 0.514 | 1.23 | 1.34 |
| Sb1–Se2 | 2.571 | 1 | 0.514 | 1.23 | 1.34 |
| Sb2–Se8 | 2.793 | 1 | 0.348 | 1.34 | 1.45 |
| Sb2–Se8 | 2.794 | 1 | 0.348 | 1.34 | 1.45 |
| Sb2–Se3 | 2.890 | 1 | 0.293 | 1.39 | 1.50 |
| Sb2–Se3 | 2.894 | 1 | 0.292 | 1.39 | 1.50 |
| Ta2–Se7 | 2.595 | 1 | 0.522 | 1.25 | 1.35 |
| Ta1–Se7 | 2.634 | 1 | 0.456 | 1.26 | 1.37 |
| Ta1–Se7 | 2.637 | 1 | 0.454 | 1.27 | 1.37 |
| Ta5–Se4 | 2.683 | 1 | 0.416 | 1.26 | 1.42 |
| Ta5–Se4 | 2.684 | 1 | 0.416 | 1.26 | 1.42 |
| Ta1–Se4 | 2.687 | 1 | 0.397 | 1.26 | 1.42 |
| Ta3–Se1 | 2.699 | 1 | 0.411 | 1.27 | 1.43 |
| Ta3–Se1 | 2.701 | 1 | 0.409 | 1.27 | 1.43 |
| Ta2–Se3 | 2.740 | 1 | 0.374 | 1.29 | 1.45 |
| Ta4–Se6 | 2.760 | 1 | 0.368 | 1.30 | 1.46 |
| Ta4–Se6 | 2.761 | 1 | 0.367 | 1.30 | 1.46 |
| Ta4–Se3 | 2.767 | 1 | 0.332 | 1.30 | 1.47 |
| Ta2–Se5 | 2.771 | 1 | 0.355 | 1.30 | 1.47 |
| Ta2–Se5 | 2.775 | 1 | 0.352 | 1.30 | 1.47 |
| Ta1–Se5 | 2.784 | 1 | 0.341 | 1.31 | 1.48 |
| Sb3–Sb4 | 2.854 | 1 | 0.397 | 1.43 | 1.43 |
| Ta1–As5 | 2.704 | 1 | 0.384 | 1.30 | 1.41 |
| Ta1–As5 | 2.709 | 1 | 0.381 | 1.30 | 1.41 |
| Ta5–As1 | 2.818 | 1 | 0.326 | 1.35 | 1.47 |
| Ta5–As1 | 2.821 | 1 | 0.324 | 1.35 | 1.47 |

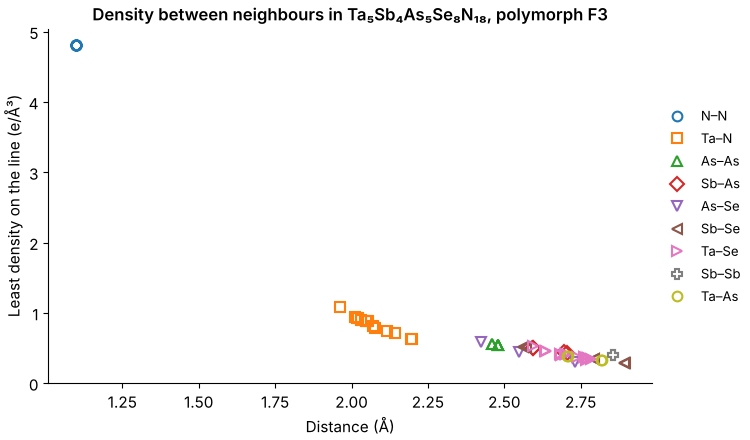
The least electron density on the straight line between each pair of neighbours, against their distance.

This is the density in e/Å³ along the densest contact of each pair of elements, against the share of the way from the first atom to the second.

| Share | N–N, 1.10 Å | Ta–N, 1.96 Å | As–As, 2.46 Å | Sb–As, 2.59 Å | As–Se, 2.42 Å | Sb–Se, 2.57 Å | Ta–Se, 2.60 Å | Sb–Sb, 2.85 Å | Ta–As, 2.70 Å |
| --- | --- | --- | --- | --- | --- | --- | --- | --- | --- |
| 0.15 | 23.8 | 99.8 | 24.6 | 25.1 | 26.1 | 25.5 | 30 | 20.3 | 25.1 |
| 0.20 | 9.44 | 28.9 | 6.64 | 10.9 | 7.16 | 11.3 | 9.89 | 7.26 | 8.57 |
| 0.25 | 6.05 | 11.9 | 2.2 | 3.96 | 2.34 | 4.15 | 4.46 | 2.45 | 3.77 |
| 0.30 | 5.25 | 6.28 | 1.1 | 1.6 | 1.14 | 1.66 | 2.1 | 1.06 | 1.69 |
| 0.35 | 5.03 | 3.52 | 0.77 | 0.856 | 0.784 | 0.865 | 1.07 | 0.636 | 0.829 |
| 0.40 | 4.91 | 2.08 | 0.638 | 0.599 | 0.651 | 0.596 | 0.67 | 0.483 | 0.501 |
| 0.45 | 4.84 | 1.39 | 0.577 | 0.519 | 0.598 | 0.524 | 0.537 | 0.417 | 0.396 |
| 0.50 | 4.82 | 1.11 | 0.56 | 0.498 | 0.593 | 0.519 | 0.529 | 0.397 | 0.39 |
| 0.55 | 4.84 | 1.09 | 0.593 | 0.523 | 0.64 | 0.567 | 0.591 | 0.412 | 0.438 |
| 0.60 | 4.92 | 1.23 | 0.669 | 0.596 | 0.744 | 0.667 | 0.713 | 0.473 | 0.535 |
| 0.65 | 5.03 | 1.54 | 0.812 | 0.713 | 0.915 | 0.829 | 0.897 | 0.619 | 0.676 |
| 0.70 | 5.25 | 2 | 1.14 | 0.971 | 1.25 | 1.1 | 1.18 | 1.05 | 0.922 |
| 0.75 | 6.05 | 2.61 | 2.23 | 1.76 | 2.24 | 1.81 | 1.84 | 2.45 | 1.55 |
| 0.80 | 9.48 | 3.34 | 6.65 | 5.09 | 6.49 | 4.82 | 4.64 | 7.27 | 4.15 |
| 0.85 | 23.8 | 4.46 | 24.6 | 19.9 | 25.2 | 19.7 | 18.8 | 20.3 | 16.6 |

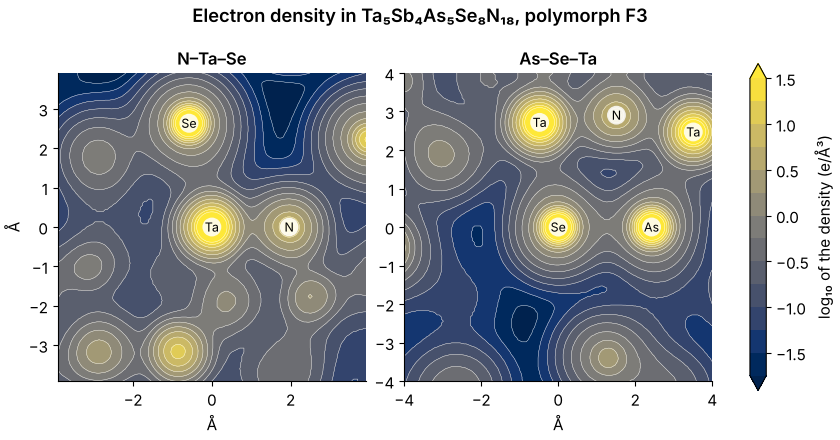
The density of all electrons in planes through N–Ta–Se and As–Se–Ta, with contours a quarter of a decade apart. Atoms within 0.35 Å of a plane are labelled.

The electron localisation function, ELF, is near 1 where electrons pair, 0.5 in a uniform gas, and near 0 between closed shells. It was found from the smooth valence orbitals on a grid of 24×70×140 points, so it is only qualitative near a nucleus, and means nothing inside the cores. These are its values along the same lines.

| Share | N–N | Ta–N | As–As | Sb–As | As–Se | Sb–Se | Ta–Se | Sb–Sb | Ta–As |
| --- | --- | --- | --- | --- | --- | --- | --- | --- | --- |
| 0.25 | 0.51 | 0.84 | 0.59 | 0.20 | 0.55 | 0.18 | 0.81 | 0.31 | 0.78 |
| 0.30 | 0.66 | 0.80 | 0.68 | 0.35 | 0.65 | 0.32 | 0.65 | 0.45 | 0.58 |
| 0.35 | 0.76 | 0.69 | 0.71 | 0.43 | 0.69 | 0.40 | 0.43 | 0.50 | 0.33 |
| 0.40 | 0.83 | 0.52 | 0.73 | 0.48 | 0.70 | 0.43 | 0.33 | 0.57 | 0.23 |
| 0.45 | 0.86 | 0.38 | 0.76 | 0.58 | 0.72 | 0.52 | 0.44 | 0.69 | 0.31 |
| 0.50 | 0.87 | 0.37 | 0.78 | 0.69 | 0.76 | 0.67 | 0.66 | 0.73 | 0.53 |
| 0.55 | 0.86 | 0.52 | 0.79 | 0.74 | 0.79 | 0.76 | 0.82 | 0.67 | 0.72 |
| 0.60 | 0.83 | 0.70 | 0.78 | 0.74 | 0.81 | 0.80 | 0.88 | 0.54 | 0.79 |
| 0.65 | 0.76 | 0.81 | 0.78 | 0.74 | 0.80 | 0.81 | 0.90 | 0.47 | 0.81 |
| 0.70 | 0.65 | 0.84 | 0.74 | 0.71 | 0.78 | 0.80 | 0.89 | 0.42 | 0.81 |
| 0.75 | 0.50 | 0.80 | 0.65 | 0.64 | 0.72 | 0.75 | 0.85 | 0.29 | 0.76 |

| Pair | Mean ELF where the density is least |
| --- | --- |
| N–N | 0.87 |
| Ta–N | 0.39 |
| As–As | 0.77 |
| Sb–As | 0.71 |
| As–Se | 0.54 |
| Sb–Se | 0.53 |
| Ta–Se | 0.43 |
| Sb–Sb | 0.73 |
| Ta–As | 0.43 |

Its maxima above 0.6 that lie over 0.45 Å from every nucleus mark bonding pairs, lone pairs, or the closed outer shell of an anion or a cation. One this close to a heavy atom can lie inside its core. In a void with almost no density the function is unreliable. Those over 0.5 Å beyond the nearest atom's covalent radius aren't listed. This is the highest beside each site.

| Nearest site | ELF | Fractional position | Distance (Å) | Next nearest | Its distance (Å) |
| --- | --- | --- | --- | --- | --- |
| N5 | 0.97 | 0.500 0.257 0.350 | 0.74 | N15 | 1.83 |
| N16 | 0.97 | 0.792 0.429 0.521 | 0.72 | N3 | 1.81 |
| N1 | 0.97 | 0.583 0.057 0.386 | 0.69 | N6 | 1.79 |
| N8 | 0.97 | 0.292 0.143 0.507 | 0.70 | N10 | 1.79 |
| N2 | 0.97 | 0.917 0.671 0.643 | 0.73 | N17 | 1.83 |
| N13 | 0.97 | 0.042 0.743 0.436 | 0.75 | N12 | 1.85 |
| N10 | 0.97 | 0.000 0.271 0.443 | 0.66 | N8 | 1.76 |
| N14 | 0.97 | 0.583 0.971 0.571 | 0.71 | N11 | 1.80 |
| N17 | 0.97 | 0.208 0.729 0.543 | 0.72 | N2 | 1.82 |
| N11 | 0.97 | 0.750 0.900 0.464 | 0.70 | N14 | 1.79 |
| N15 | 0.97 | 0.708 0.457 0.321 | 0.66 | N5 | 1.75 |
| N3 | 0.97 | 0.458 0.543 0.450 | 0.70 | N16 | 1.79 |
| N12 | 0.96 | 0.292 0.629 0.343 | 0.72 | N13 | 1.81 |
| N6 | 0.96 | 0.208 0.914 0.300 | 0.73 | N1 | 1.82 |
| Se6 | 0.94 | 0.875 0.243 0.971 | 0.88 | As4 | 2.78 |
| Se7 | 0.94 | 0.542 0.786 0.714 | 0.87 | N2 | 2.77 |
| Se4 | 0.94 | 0.083 0.929 0.657 | 0.88 | N2 | 2.79 |
| Se2 | 0.94 | 0.917 0.157 0.243 | 0.85 | Sb1 | 2.87 |
| Se1 | 0.94 | 0.333 0.429 0.607 | 0.89 | N16 | 2.74 |
| Se5 | 0.92 | 0.125 0.800 0.929 | 0.83 | As2 | 2.82 |
| Se8 | 0.92 | 0.667 0.814 0.100 | 0.79 | As2 | 2.74 |
| As1 | 0.90 | 0.167 0.171 0.600 | 1.33 | N8 | 2.45 |
| Se3 | 0.90 | 0.500 0.557 0.893 | 0.94 | Ta2 | 1.81 |
| As3 | 0.88 | 0.333 0.186 0.043 | 1.20 | Se6 | 3.07 |
| As2 | 0.87 | 0.667 0.871 0.007 | 0.91 | Se8 | 2.64 |
| Ta4 | 0.87 | 0.333 0.286 0.821 | 0.48 | N18 | 1.77 |
| N18 | 0.87 | 0.292 0.171 0.829 | 0.62 | Ta4 | 1.48 |
| Ta2 | 0.87 | 0.500 0.614 0.800 | 0.48 | N7 | 1.79 |
| N4 | 0.86 | 0.833 0.343 0.786 | 0.59 | Ta3 | 1.47 |
| N7 | 0.86 | 0.833 0.629 0.786 | 0.65 | Ta2 | 1.46 |
| Ta3 | 0.86 | 0.833 0.386 0.736 | 0.57 | N4 | 1.76 |
| N9 | 0.86 | 0.375 0.414 0.814 | 0.67 | Ta4 | 1.52 |
| Ta5 | 0.85 | 0.833 0.143 0.764 | 0.49 | N18 | 1.73 |
| As4 | 0.85 | 0.917 0.357 0.043 | 0.90 | Se6 | 2.65 |
| Ta1 | 0.85 | 0.083 0.929 0.821 | 0.46 | N18 | 2.39 |
| Sb1 | 0.84 | 0.292 0.914 0.200 | 1.43 | N6 | 2.68 |
| As5 | 0.83 | 0.917 0.000 0.879 | 0.91 | Ta1 | 1.84 |
| Sb4 | 0.83 | 0.458 0.371 0.214 | 1.44 | N15 | 2.50 |
| Sb3 | 0.83 | 0.708 0.771 0.264 | 1.48 | N6 | 2.92 |
| Sb2 | 0.69 | 0.125 0.729 0.000 | 1.35 | Se5 | 2.50 |

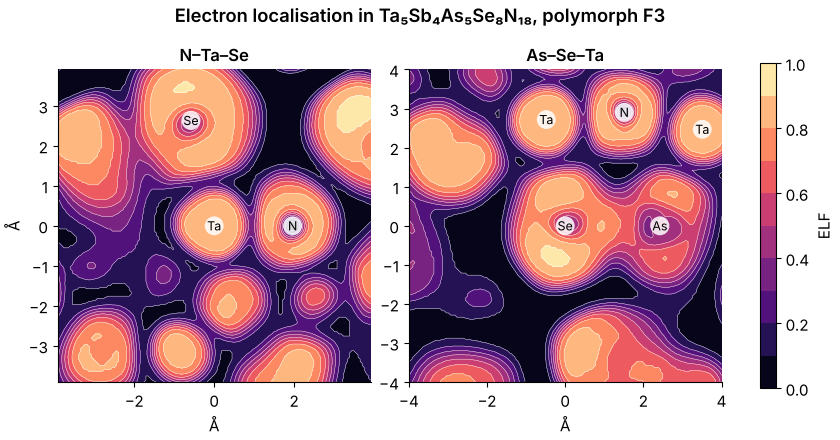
The electron localisation function of the valence electrons in planes through N–Ta–Se and As–Se–Ta. Atoms within 0.35 Å of a plane are labelled, and values inside their cores mean nothing. Any specks or ragged edges where the density is low are numerical noise.

VASP averages an electron's electrostatic energy in the smooth density over a small sphere round each nucleus. Between atoms of one element, a lower energy tends to bind the core electrons more tightly. It isn't a core level, which also feels exchange and correlation, and the true shape of the atom's own shells inside its sphere. So calculated core levels can split by more or less. These are VASP's values in eV, with the atoms in order of atomic number.

```
 average (electrostatic) potential at core
       1-126.3886       2-125.9869       3-126.1683       4-123.7862       5-126.4495
       6-126.4021       7-123.4005       8-126.0234       9-123.4323      10-126.0241
      11-125.9330      12-126.3819      13-126.3604      14-125.9384      15-126.4568
      16-126.1748      17-125.9604      18-123.8057      19 -38.3970      20 -39.1359
      21 -38.9012      22 -38.8263      23 -39.2111      24 -59.2935      25 -59.8973
      26 -59.8401      27 -59.5028      28 -59.3207      29 -59.8612      30 -59.3574
      31 -60.3842      32 -90.0605      33 -90.2780      34 -89.8304      35 -89.5164
      36 -97.9952      37 -98.7538      38 -98.5694      39 -98.8790      40 -98.3296
```

| Site | Energy at the core (eV) | Below the element's mean (eV) | Madelung potential of the Bader charges (V) | Of the nominal charges (V) |
| --- | --- | --- | --- | --- |
| Ta1 | -97.995 | -0.51 | -10.07 | +94.13 |
| Ta2 | -98.754 | +0.25 | -18.98 | +56.78 |
| Ta3 | -98.569 | +0.06 | -20.78 | -17.35 |
| Ta4 | -98.879 | +0.37 | -20.65 | +100.95 |
| Ta5 | -98.330 | -0.18 | -12.65 | +30.12 |
| Sb1 | -90.061 | +0.14 | -5.39 | +85.98 |
| Sb2 | -90.278 | +0.36 | -6.06 | +189.65 |
| Sb3 | -89.830 | -0.09 | -1.04 | +24.13 |
| Sb4 | -89.516 | -0.40 | -2.53 | +109.89 |
| As1 | -38.397 | -0.50 | +3.91 | -80.33 |
| As2 | -39.136 | +0.24 | -1.05 | +231.14 |
| As3 | -38.901 | +0.01 | +0.13 | +219.97 |
| As4 | -38.826 | -0.07 | +2.18 | +194.69 |
| As5 | -39.211 | +0.32 | +3.40 | +195.80 |
| Se1 | -59.294 | -0.39 | +5.89 | -78.19 |
| Se2 | -59.897 | +0.22 | +3.71 | +69.24 |
| Se3 | -59.840 | +0.16 | +8.84 | +210.93 |
| Se4 | -59.503 | -0.18 | +7.68 | -14.95 |
| Se5 | -59.321 | -0.36 | +10.03 | +206.34 |
| Se6 | -59.861 | +0.18 | +5.24 | +240.10 |
| Se7 | -59.357 | -0.32 | +8.54 | +50.89 |
| Se8 | -60.384 | +0.70 | +6.15 | +209.48 |
| N1 | -126.389 | +0.77 | -1.63 | -205.38 |
| N2 | -125.987 | +0.37 | -2.78 | -180.88 |
| N3 | -126.168 | +0.55 | – | -275.17 |
| N4 | -123.786 | -1.83 | +24.52 | +154.29 |
| N5 | -126.450 | +0.83 | -2.24 | -182.54 |
| N6 | -126.402 | +0.79 | -0.40 | -154.05 |
| N7 | -123.400 | -2.21 | +20.56 | +93.27 |
| N8 | -126.023 | +0.41 | -2.89 | -253.38 |
| N9 | -123.432 | -2.18 | +22.85 | +122.79 |
| N10 | -126.024 | +0.41 | -2.14 | -262.63 |
| N11 | -125.933 | +0.32 | -2.39 | -262.21 |
| N12 | -126.382 | +0.77 | -0.34 | -201.29 |
| N13 | -126.360 | +0.75 | -1.75 | -244.85 |
| N14 | -125.938 | +0.32 | -2.25 | -232.10 |
| N15 | -126.457 | +0.84 | -1.46 | -162.75 |
| N16 | -126.175 | +0.56 | -3.03 | -265.17 |
| N17 | -125.960 | +0.35 | -3.63 | -228.75 |
| N18 | -123.806 | -1.81 | +23.46 | +181.69 |

The Madelung potentials are Ewald sums over point charges at the other nuclei. A higher one binds electrons more tightly, but it leaves out the atom's own charge and the shapes of its neighbours, so it need not follow small shifts. Their energy, E = ½ Σ qV, is -4.66 eV per atom with the Bader charges and 163.34 with the nominal ones.

## Powder patterns and thermal motion of polymorph F3

DFT here is VASP in r²SCAN+rVV10.

The phonons here are calculated in the learned interatomic potential that was used for the structure search.

A powder pattern is how a laboratory would recognise the phase. The lines' places follow from the cell by Bragg's law, λ = 2d sin θ, and their strengths from the structure factor F = Σ f·exp(−2π² g·U·g)·exp(2πi g·r), summed over the atoms. Here g is the reciprocal vector of length 1/d, r an atom's place, U its tensor of mean square displacements, and f its scattering strength. For X-rays f starts at the atomic number and falls with sin θ/λ, and for neutrons it's a fixed length, which doesn't grow with the atomic number. Both come from standard tables for neutral, natural atoms. The wavelength is set to λ = 1.5406 Å (copper Kα₁) throughout.

Polymorph F3's values are those of ordering F3-1 (P1, 40 atoms) alone. It stands for 100% of the weight at 300 K, which is its own and that of any other orderings that weren't calculated and are assigned to it. It is periodic, so disorder among the sites isn't included.

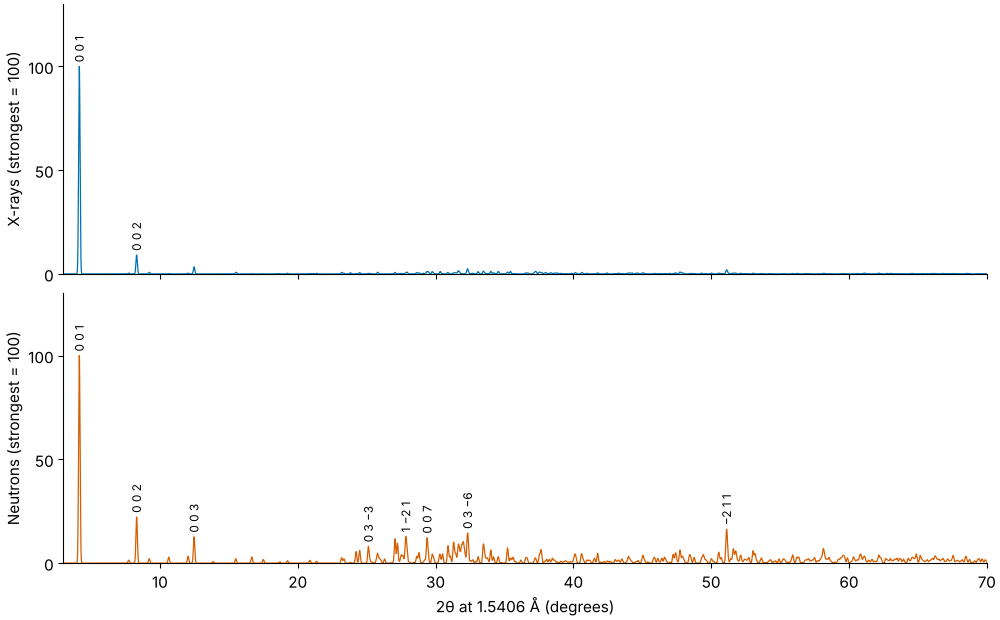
The calculated powder pattern of F3, for X-rays (top) and neutrons (bottom). Lines are given a full width of 0.12°, and some strong peaks are labelled, in the conventional cell of F3, by the reflection that adds the most at their top.

### Polymorph F3

DFT's static cell, in P1, has a = 3.573, b = 11.643 and c = 21.455 Å, with α = 96.5°, β = 93.1° and γ = 98.8°. No thermal expansion could be calculated for it, so that cell is used, and a warm sample's lines would shift.

Its harmonic phonons in the learned potential aren't all real as interpolated, so no thermal factors are applied, and the lines at high angles are too strong.

#### The strongest X-ray line, worked through

For 0 0 1, d = 21.2589 Å, so 2θ = 4.15° and sin θ/λ = 0.0235 per Å. Each element's sum is over its atoms in the calculated cell of 40, and holds their phases.

| Element | f (electrons) | Sum, real part | Imaginary part |
| --- | --- | --- | --- |
| N | 6.95 | −10.086 | 0.038 |
| As | 32.82 | 3.130 | −0.675 |
| Se | 33.83 | 2.710 | −2.691 |
| Sb | 50.75 | 2.291 | 2.788 |
| Ta | 72.68 | 1.299 | −4.664 |

Adding f times each sum gives |F| = 456.7 electrons. The line's strength is |F|² times the number of equivalent reflections, 2, times the Lorentz and polarisation factor (1 + cos²2θ)/(sin²θ·cos θ) = 1520.3. Neutrons have the same form without the factor 1 + cos²2θ.

#### Lines

From 2θ = 3.1° to 70°, 202 distinct reflections reach 1% of the strongest for X-rays or for neutrons. These are the 150 strongest. Reflections that overlap are listed apart.

| h k l | d (Å) | 2θ (°) | Equivalents | X-ray F (electrons) | X-ray strength (strongest = 100) | Neutron F (fm) | Neutron strength (strongest = 100) |
| --- | --- | --- | --- | --- | --- | --- | --- |
| 0 0 1 | 21.2589 | 4.15 | 2 | 456.7 | 100.0 | 52.1 | 100.0 |
| 0 1 0 | 11.4175 | 7.74 | 2 | 54.4 | 0.4 | 11.6 | 1.4 |
| 0 0 2 | 10.6295 | 8.31 | 2 | 262.0 | 8.2 | 48.9 | 22.1 |
| 0 1 1 | 9.5778 | 9.23 | 2 | 89.7 | 0.8 | 16.9 | 2.1 |
| 0 1 −2 | 8.3083 | 10.64 | 2 | 52.0 | 0.2 | 22.6 | 2.9 |
| 0 1 2 | 7.3409 | 12.05 | 2 | 79.2 | 0.4 | 27.5 | 3.3 |
| 0 0 3 | 7.0863 | 12.48 | 2 | 255.6 | 3.4 | 55.5 | 12.7 |
| 0 0 4 | 5.3147 | 16.67 | 2 | 33.4 | 0.0 | 34.2 | 2.7 |
| 0 1 −4 | 5.0634 | 17.50 | 2 | 58.8 | 0.1 | 28.7 | 1.7 |
| 0 1 5 | 3.8327 | 23.19 | 2 | 127.7 | 0.2 | 43.9 | 2.4 |
| 0 3 0 | 3.8058 | 23.35 | 2 | 149.5 | 0.3 | 41.2 | 2.0 |
| 0 2 4 | 3.6705 | 24.23 | 2 | 110.2 | 0.2 | 56.4 | 3.6 |
| 0 3 1 | 3.6685 | 24.24 | 2 | 29.8 | 0.0 | 42.7 | 2.0 |
| 0 2 −5 | 3.6315 | 24.49 | 2 | 234.4 | 0.7 | 74.9 | 6.2 |
| 0 0 6 | 3.5432 | 25.11 | 2 | 122.3 | 0.2 | 51.1 | 2.7 |
| 0 3 −3 | 3.5400 | 25.14 | 2 | 77.4 | 0.1 | 71.0 | 5.3 |
| 1 −1 1 | 3.4614 | 25.72 | 2 | 18.4 | 0.0 | 38.1 | 1.5 |
| 0 3 2 | 3.4504 | 25.80 | 2 | 264.1 | 0.8 | 65.6 | 4.3 |
| 1 0 1 | 3.4338 | 25.93 | 2 | 58.1 | 0.0 | 47.1 | 2.2 |
| −1 1 2 | 3.3853 | 26.30 | 2 | 50.8 | 0.0 | 45.9 | 2.0 |
| 0 3 −4 | 3.2927 | 27.06 | 2 | 263.6 | 0.7 | 113.5 | 11.7 |
| 0 1 6 | 3.2715 | 27.24 | 2 | 33.5 | 0.0 | 101.3 | 9.2 |
| 1 −2 0 | 3.2391 | 27.52 | 2 | 94.5 | 0.1 | 61.9 | 3.4 |
| 0 2 5 | 3.2245 | 27.64 | 2 | 35.0 | 0.0 | 60.9 | 3.2 |
| −1 1 3 | 3.2047 | 27.82 | 2 | 171.1 | 0.3 | 54.7 | 2.6 |
| 1 −2 1 | 3.2032 | 27.83 | 2 | 36.3 | 0.0 | 74.8 | 4.8 |
| −1 2 1 | 3.2010 | 27.85 | 2 | 87.3 | 0.1 | 71.5 | 4.4 |
| 0 2 −6 | 3.1923 | 27.93 | 2 | 177.3 | 0.3 | 75.5 | 4.9 |
| 1 −1 3 | 3.1149 | 28.63 | 2 | 271.8 | 0.7 | 62.9 | 3.2 |
| 1 −2 2 | 3.1005 | 28.77 | 2 | 93.8 | 0.1 | 46.3 | 1.7 |
| −1 2 2 | 3.0963 | 28.81 | 2 | 224.8 | 0.5 | 67.3 | 3.7 |
| 1 1 −3 | 3.0532 | 29.23 | 2 | 44.1 | 0.0 | 43.5 | 1.5 |
| 1 0 −4 | 3.0405 | 29.35 | 2 | 310.8 | 0.9 | 43.7 | 1.5 |
| 0 0 7 | 3.0370 | 29.39 | 2 | 165.1 | 0.2 | 114.7 | 10.2 |
| 0 1 −7 | 3.0293 | 29.46 | 2 | 84.8 | 0.1 | 48.4 | 1.8 |
| 1 1 2 | 2.9998 | 29.76 | 2 | 358.7 | 1.1 | 73.4 | 4.1 |
| −1 1 4 | 2.9892 | 29.87 | 2 | 159.4 | 0.2 | 54.5 | 2.2 |
| 1 −2 3 | 2.9486 | 30.29 | 2 | 94.3 | 0.1 | 62.5 | 2.9 |
| −1 2 3 | 2.9433 | 30.34 | 2 | 369.4 | 1.1 | 54.3 | 2.2 |
| 0 3 4 | 2.9279 | 30.51 | 2 | 137.3 | 0.2 | 78.2 | 4.4 |
| 1 −1 4 | 2.8928 | 30.89 | 2 | 265.5 | 0.6 | 80.7 | 4.6 |
| 1 1 −4 | 2.8895 | 30.92 | 2 | 157.9 | 0.2 | 78.2 | 4.3 |
| 0 4 −1 | 2.8762 | 31.07 | 2 | 29.1 | 0.0 | 69.5 | 3.4 |
| 0 2 6 | 2.8566 | 31.29 | 2 | 64.2 | 0.0 | 48.1 | 1.6 |
| 0 4 0 | 2.8544 | 31.31 | 2 | 244.4 | 0.5 | 105.5 | 7.7 |
| 0 1 7 | 2.8489 | 31.37 | 2 | 56.2 | 0.0 | 52.9 | 1.9 |
| 1 0 4 | 2.8410 | 31.46 | 2 | 228.7 | 0.4 | 78.1 | 4.2 |
| 1 1 3 | 2.8265 | 31.63 | 2 | 315.4 | 0.8 | 78.8 | 4.2 |
| 1 2 −1 | 2.8224 | 31.68 | 2 | 257.3 | 0.5 | 80.8 | 4.4 |
| 1 0 −5 | 2.8158 | 31.75 | 2 | 210.9 | 0.3 | 73.5 | 3.6 |
| 1 −3 1 | 2.8083 | 31.84 | 2 | 108.6 | 0.1 | 65.2 | 2.8 |
| 1 2 0 | 2.8025 | 31.91 | 2 | 76.9 | 0.0 | 102.9 | 7.0 |
| 1 2 −2 | 2.7932 | 32.02 | 2 | 101.6 | 0.1 | 117.4 | 9.1 |
| −1 3 1 | 2.7846 | 32.12 | 2 | 41.4 | 0.0 | 59.9 | 2.4 |
| 0 4 1 | 2.7840 | 32.13 | 2 | 49.2 | 0.0 | 59.7 | 2.3 |
| 0 3 −6 | 2.7694 | 32.30 | 2 | 485.7 | 1.7 | 113.6 | 8.4 |
| −1 1 5 | 2.7642 | 32.36 | 2 | 226.7 | 0.4 | 79.2 | 4.1 |
| −1 2 4 | 2.7630 | 32.38 | 2 | 236.2 | 0.4 | 78.4 | 4.0 |
| 1 2 1 | 2.7366 | 32.70 | 2 | 223.8 | 0.4 | 50.4 | 1.6 |
| −1 3 2 | 2.7047 | 33.09 | 2 | 372.3 | 1.0 | 68.5 | 2.9 |
| 0 3 5 | 2.6763 | 33.46 | 2 | 324.6 | 0.7 | 66.3 | 2.7 |
| 0 4 2 | 2.6752 | 33.47 | 2 | 269.6 | 0.5 | 94.2 | 5.4 |
| 1 −1 5 | 2.6692 | 33.55 | 2 | 241.0 | 0.4 | 78.5 | 3.7 |
| 0 1 −8 | 2.6618 | 33.64 | 2 | 96.9 | 0.1 | 52.4 | 1.7 |
| 1 −3 3 | 2.6507 | 33.79 | 2 | 131.0 | 0.1 | 53.2 | 1.7 |
| 1 2 2 | 2.6337 | 34.01 | 2 | 430.6 | 1.2 | 101.7 | 6.1 |
| 1 0 5 | 2.6191 | 34.21 | 2 | 286.6 | 0.5 | 72.0 | 3.0 |
| 1 0 −6 | 2.5950 | 34.54 | 2 | 290.5 | 0.5 | 64.6 | 2.4 |
| −1 1 6 | 2.5460 | 35.22 | 2 | 371.8 | 0.8 | 113.6 | 7.2 |
| 0 3 −7 | 2.5311 | 35.44 | 2 | 383.3 | 0.9 | 53.5 | 1.6 |
| 0 4 −5 | 2.5181 | 35.62 | 2 | 130.1 | 0.1 | 51.6 | 1.4 |
| 1 2 −5 | 2.4797 | 36.20 | 2 | 45.9 | 0.0 | 52.9 | 1.5 |
| 1 −1 6 | 2.4570 | 36.54 | 2 | 274.8 | 0.4 | 66.3 | 2.3 |
| 1 1 5 | 2.4504 | 36.64 | 2 | 120.4 | 0.1 | 64.3 | 2.1 |
| 1 0 6 | 2.4106 | 37.27 | 2 | 381.2 | 0.8 | 59.3 | 1.8 |
| 0 4 4 | 2.3944 | 37.53 | 2 | 391.1 | 0.8 | 79.7 | 3.1 |
| 1 −3 5 | 2.3867 | 37.66 | 2 | 119.2 | 0.1 | 88.5 | 3.8 |
| −1 4 1 | 2.3858 | 37.67 | 2 | 129.8 | 0.1 | 55.5 | 1.5 |
| 0 0 9 | 2.3621 | 38.07 | 2 | 59.3 | 0.0 | 58.9 | 1.7 |
| 1 3 1 | 2.3511 | 38.25 | 2 | 203.2 | 0.2 | 62.2 | 1.8 |
| 1 2 −6 | 2.3378 | 38.48 | 2 | 121.8 | 0.1 | 68.0 | 2.2 |
| −1 4 3 | 2.2497 | 40.05 | 2 | 68.0 | 0.0 | 71.0 | 2.2 |
| 1 −4 4 | 2.2453 | 40.13 | 2 | 96.6 | 0.0 | 59.6 | 1.6 |
| 0 4 5 | 2.2451 | 40.13 | 2 | 295.7 | 0.4 | 57.9 | 1.5 |
| 1 2 5 | 2.2214 | 40.58 | 2 | 201.3 | 0.2 | 64.7 | 1.8 |
| 1 −2 7 | 2.2181 | 40.64 | 2 | 298.6 | 0.4 | 58.3 | 1.5 |
| −1 3 6 | 2.1727 | 41.53 | 2 | 177.2 | 0.1 | 75.3 | 2.3 |
| 1 1 −8 | 2.1614 | 41.76 | 2 | 349.8 | 0.5 | 105.8 | 4.6 |
| 1 −2 8 | 2.0568 | 43.99 | 2 | 316.6 | 0.4 | 87.8 | 2.9 |
| −1 5 2 | 2.0101 | 45.07 | 2 | 342.0 | 0.4 | 77.6 | 2.1 |
| 1 −5 4 | 1.9791 | 45.81 | 2 | 201.3 | 0.1 | 72.4 | 1.8 |
| 1 4 2 | 1.9753 | 45.91 | 2 | 270.4 | 0.2 | 81.7 | 2.3 |
| 1 −3 8 | 1.9665 | 46.12 | 2 | 222.6 | 0.2 | 81.2 | 2.3 |
| −1 4 6 | 1.9476 | 46.60 | 2 | 156.1 | 0.1 | 65.8 | 1.5 |
| 1 2 −9 | 1.9226 | 47.24 | 2 | 200.3 | 0.1 | 112.1 | 4.1 |
| 1 −5 5 | 1.9170 | 47.38 | 2 | 224.2 | 0.2 | 66.8 | 1.5 |
| 0 6 −2 | 1.9146 | 47.45 | 2 | 236.4 | 0.2 | 79.7 | 2.1 |
| 0 3 9 | 1.9044 | 47.72 | 2 | 251.1 | 0.2 | 65.6 | 1.4 |
| −1 3 8 | 1.9036 | 47.74 | 2 | 238.4 | 0.2 | 74.4 | 1.8 |
| 0 2 −11 | 1.9034 | 47.75 | 2 | 298.8 | 0.3 | 73.6 | 1.8 |
| 0 6 0 | 1.9029 | 47.76 | 2 | 333.8 | 0.3 | 66.5 | 1.4 |
| 0 6 −3 | 1.8974 | 47.90 | 2 | 372.5 | 0.4 | 84.2 | 2.3 |
| 1 4 −6 | 1.8938 | 48.00 | 2 | 318.9 | 0.3 | 75.3 | 1.8 |
| 1 3 6 | 1.8783 | 48.42 | 2 | 164.4 | 0.1 | 105.1 | 3.5 |
| 0 6 1 | 1.8749 | 48.52 | 2 | 309.3 | 0.3 | 89.8 | 2.5 |
| 0 6 −4 | 1.8662 | 48.76 | 2 | 194.2 | 0.1 | 89.2 | 2.5 |
| 1 −5 6 | 1.8464 | 49.32 | 2 | 341.5 | 0.3 | 82.4 | 2.1 |
| −1 4 7 | 1.8427 | 49.42 | 2 | 122.1 | 0.0 | 97.0 | 2.9 |
| 1 −6 1 | 1.8052 | 50.52 | 2 | 212.3 | 0.1 | 75.7 | 1.7 |
| 1 5 −2 | 1.8043 | 50.54 | 2 | 259.3 | 0.2 | 93.8 | 2.6 |
| 1 −6 2 | 1.7979 | 50.74 | 2 | 294.8 | 0.2 | 92.4 | 2.5 |
| −2 1 1 | 1.7860 | 51.10 | 2 | 704.8 | 1.3 | 201.6 | 11.7 |
| 2 −1 0 | 1.7840 | 51.16 | 2 | 581.0 | 0.9 | 151.9 | 6.6 |
| 1 3 7 | 1.7755 | 51.42 | 2 | 128.9 | 0.0 | 74.3 | 1.6 |
| 0 6 −6 | 1.7700 | 51.60 | 2 | 204.0 | 0.1 | 95.3 | 2.6 |
| 2 −1 1 | 1.7696 | 51.61 | 2 | 174.1 | 0.1 | 102.8 | 3.0 |
| 2 0 −1 | 1.7655 | 51.74 | 2 | 86.5 | 0.0 | 74.9 | 1.6 |
| 1 0 10 | 1.7635 | 51.80 | 2 | 196.9 | 0.1 | 94.3 | 2.5 |
| −1 6 2 | 1.7517 | 52.18 | 2 | 157.1 | 0.1 | 76.6 | 1.6 |
| 1 5 −5 | 1.7343 | 52.74 | 2 | 220.6 | 0.1 | 92.2 | 2.3 |
| 0 6 4 | 1.7252 | 53.04 | 2 | 310.2 | 0.2 | 110.1 | 3.3 |
| 1 −3 10 | 1.7250 | 53.05 | 2 | 186.5 | 0.1 | 87.4 | 2.1 |
| −1 1 11 | 1.7211 | 53.18 | 2 | 225.7 | 0.1 | 117.4 | 3.7 |
| 1 −1 11 | 1.6702 | 54.93 | 2 | 189.9 | 0.1 | 77.6 | 1.5 |
| 0 3 11 | 1.6432 | 55.91 | 2 | 157.7 | 0.1 | 78.8 | 1.5 |
| 0 7 −2 | 1.6429 | 55.92 | 2 | 222.6 | 0.1 | 84.4 | 1.8 |
| 2 −4 2 | 1.6016 | 57.50 | 2 | 105.3 | 0.0 | 90.7 | 2.0 |
| 1 5 −8 | 1.5859 | 58.12 | 2 | 197.5 | 0.1 | 79.7 | 1.5 |
| 1 2 −12 | 1.5852 | 58.15 | 2 | 181.3 | 0.1 | 91.8 | 2.0 |
| 1 3 9 | 1.5850 | 58.16 | 2 | 223.7 | 0.1 | 78.6 | 1.4 |
| 1 5 5 | 1.5752 | 58.55 | 2 | 46.7 | 0.0 | 90.3 | 1.9 |
| −1 4 10 | 1.5548 | 59.40 | 2 | 212.7 | 0.1 | 87.3 | 1.7 |
| 1 −7 4 | 1.5518 | 59.52 | 2 | 252.5 | 0.1 | 79.3 | 1.4 |
| 1 −6 8 | 1.5480 | 59.68 | 2 | 152.5 | 0.0 | 81.9 | 1.5 |
| 2 1 −7 | 1.5431 | 59.89 | 2 | 132.9 | 0.0 | 81.6 | 1.5 |
| 1 4 8 | 1.5334 | 60.31 | 2 | 227.8 | 0.1 | 87.7 | 1.7 |
| 1 −3 12 | 1.5228 | 60.78 | 2 | 221.7 | 0.1 | 93.9 | 1.9 |
| −2 1 8 | 1.5206 | 60.87 | 2 | 125.6 | 0.0 | 113.2 | 2.8 |
| 2 −4 5 | 1.5147 | 61.14 | 2 | 363.9 | 0.2 | 81.6 | 1.4 |
| 1 2 −13 | 1.4920 | 62.17 | 2 | 260.1 | 0.1 | 90.2 | 1.7 |
| 1 −6 9 | 1.4895 | 62.29 | 2 | 88.2 | 0.0 | 82.1 | 1.4 |
| 2 −4 6 | 1.4743 | 63.00 | 2 | 356.3 | 0.2 | 93.0 | 1.8 |
| 1 4 9 | 1.4603 | 63.67 | 2 | 174.7 | 0.0 | 96.1 | 1.9 |
| 2 3 −6 | 1.4474 | 64.31 | 2 | 85.2 | 0.0 | 91.4 | 1.7 |
| −1 5 10 | 1.4361 | 64.88 | 2 | 157.8 | 0.0 | 112.6 | 2.5 |
| 2 −4 7 | 1.4304 | 65.16 | 2 | 250.5 | 0.1 | 107.1 | 2.3 |
| −2 5 5 | 1.4208 | 65.66 | 2 | 335.2 | 0.2 | 85.3 | 1.4 |
| 2 4 −1 | 1.4093 | 66.27 | 2 | 164.8 | 0.0 | 100.2 | 1.9 |
| 0 1 15 | 1.3857 | 67.54 | 2 | 165.8 | 0.0 | 105.0 | 2.1 |
| 1 −7 9 | 1.3693 | 68.46 | 2 | 274.7 | 0.1 | 104.8 | 2.0 |

### Limits

Texture, absorption, anomalous scattering and diffuse scattering are left out. No thermal factors or expansion could be calculated for F3, since too many of its interpolated phonons in the learned potential are imaginary. Each ordering is periodic, so lines that come only from its order would be weaker, broader or absent in a disordered sample.

DFT did not finish relaxing F3, so its peaks' angles, and their shifts in the learned potential's cell, are for a cell that isn't at DFT's minimum.

## Optical properties of Ta5Sb4As5Se8N18 in polymorph F3

Values are for ordering F3-1 (P1) alone. It stands for 100% of this polymorph's weight at 300 K, which includes any orderings that have no DFT of their own.

#### Set-up

The cell has 40 atoms, and these vectors in Å, which fix the axes x, y and z and all fractional coordinates: a₁ = (3.5735, -0.0002, 0.0001); a₂ = (-1.7850, 11.5057, 0.0054); a₃ = (-1.1778, -2.6553, 21.2576). The ground state is that of r²SCAN+rVV10 in VASP, at 600 eV on a 9×3×2 mesh, with 338 valence electrons.

```
       N       E                     dE             d eps       ncg     rms          rms(c)
DAV:   1    -0.716035372098E+03   -0.71604E+03   -0.14403E+01 20456   0.224E+01    0.735E+01
DAV:   2    -0.715613591167E+03    0.42178E+00   -0.28663E+00 21424   0.157E+01    0.487E+01
DAV:   3    -0.716463657786E+03   -0.85007E+00   -0.53583E+00 21872   0.255E+01    0.386E+00
DAV:   4    -0.715499261713E+03    0.96440E+00   -0.13469E+00 21496   0.105E+01    0.888E-01
DAV:   5    -0.715549672472E+03   -0.50411E-01   -0.26847E-01 21800   0.248E+00    0.215E+00
DAV:   6    -0.715552579773E+03   -0.29073E-02   -0.57449E-02 23056   0.116E+00    0.778E-01
DAV:   7    -0.715552334981E+03    0.24479E-03   -0.11708E-02 21808   0.664E-01    0.686E-01
DAV:   8    -0.715552484075E+03   -0.14909E-03   -0.36871E-03 20864   0.370E-01    0.308E-01
DAV:   9    -0.715552567642E+03   -0.83567E-04   -0.14966E-03 20312   0.198E-01    0.748E-02
DAV:  10    -0.715552591433E+03   -0.23790E-04   -0.35801E-04 15880   0.111E-01    0.338E-02
DAV:  11    -0.715552589099E+03    0.23335E-05   -0.12488E-04 11968   0.928E-02    0.404E-02
DAV:  12    -0.715552595047E+03   -0.59479E-05   -0.49419E-05 10768   0.672E-02
   1 F= -.71555260E+03 E0= -.71554421E+03  d E =-.167787E-01
```

Its density was then held while many empty bands were found on other meshes. ε₂ is the sum of the squared dipoles of all the vertical transitions at each energy, broadened by Gaussians of 0.2 eV, and ε₁ follows from it by the Kramers–Kronig relation. This treats electrons and holes as independent, so it has no excitons, no local fields and no transitions that need a phonon. These are the optical run's main settings.

```
ENCUT = 600
NBANDS = 416
ISMEAR = 0
SIGMA = 0.2
METAGGA = R2SCAN
LUSE_VDW = True
BPARAM = 11.95
CPARAM = 0.0093
ICHARG = 11
LOPTICS = True
OMEGAMAX = 120
NEDOS = 12001
CSHIFT = 0.01
```

#### Convergence

Bands cross the Fermi level, so there is no gap, and the free electrons screen light with a plasma energy ωp, which their velocities at the Fermi level set. The run has no spin. Magnetic order or a larger cell, which it doesn't allow, could open a gap. A run is complete up to its top band's lowest level, measured from the Fermi level, and VASP rounds the number of bands up to suit its processors.

On the 6×2×2 mesh VASP gives this tensor of ωp², in eV²:

```
 plasma frequency squared (from intraband transitions)
       0.685      -0.014       0.000
      -0.014       0.026       0.000
       0.000       0.000       0.000
```

On the 7×2×2 mesh VASP gives this tensor of ωp², in eV²:

```
 plasma frequency squared (from intraband transitions)
       1.263       0.009       0.000
       0.009       0.026       0.000
       0.000       0.000       0.000
```

On the 7×3×2 mesh VASP gives this tensor of ωp², in eV²:

```
 plasma frequency squared (from intraband transitions)
       1.226       0.002       0.000
       0.002       0.050       0.000
       0.000       0.000       0.000
```

| Mesh | Distinct points | Bands | Complete to (eV) | ωp² along x (eV²) | Along y | Along z |
| --- | --- | --- | --- | --- | --- | --- |
| 6×2×2 | 16 | 416 | 21.75 | 0.69 | 0.03 | 0.00 |
| 7×2×2 | 16 | 416 | 21.82 | 1.26 | 0.03 | 0.00 |
| 7×3×2 | 22 | 416 | 21.77 | 1.23 | 0.05 | 0.00 |

A metal's sums are rough, so the meshes are averaged. The free electrons add −ωp² / (ω (ω + iγ)) to the tensor, with an assumed damping γ of 0.1 eV. VASP's mean ωp² is 0.364 eV², whose root is 0.60 eV.

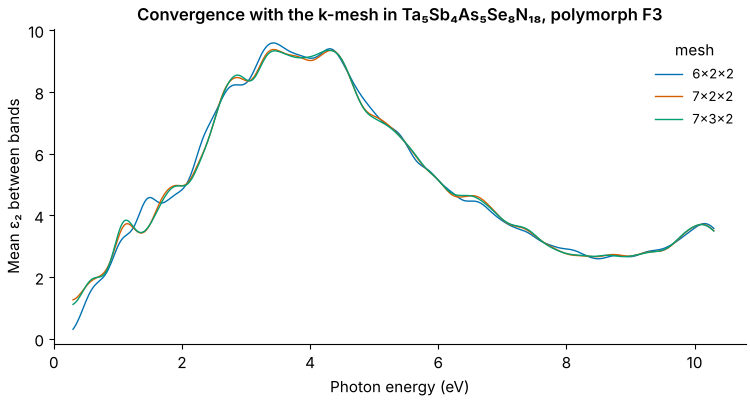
The mean ε₂ of transitions between bands on each k-mesh, as calculated, with no shift and no further smoothing.

#### The spectrum

 These are rows of VASP's imaginary part, every 0.1 eV and then every 0.5, on the 7×3×2 mesh, which has only the transitions between bands.

```
  frequency dependent IMAGINARY DIELECTRIC FUNCTION (independent particle, no local field effects) density-density
     E(ev)      X         Y         Z
    0.100000    1.680890    0.285281    0.137443
    0.200000    2.198446    0.572342    0.286114
    0.300000    1.906050    0.940582    0.510151
    0.400000    1.917351    1.342280    0.791235
    0.500000    2.612264    1.557091    0.946732
    0.600000    3.487934    1.484480    0.856295
    0.700000    4.058130    1.282634    0.660791
    0.800000    4.575521    1.219097    0.598720
    0.900000    5.740003    1.388964    0.748141
    1.000000    7.471667    1.624293    1.007528
    1.100000    8.384177    1.822027    1.269249
    1.200000    7.587466    2.135487    1.508001
    1.300000    6.083972    2.675101    1.730755
    1.400000    5.174089    3.266833    1.971736
    1.500000    5.098609    3.755442    2.258909
    1.600000    5.416215    4.294297    2.557303
    1.700000    5.619275    5.001067    2.852713
    1.800000    5.574026    5.689147    3.140819
    1.900000    5.363453    6.112171    3.371358
    2.000000    5.062189    6.165333    3.638897
    2.100000    4.922763    6.004021    4.198147
    2.200000    5.089389    5.935055    5.088156
    2.300000    5.418453    6.064340    6.059498
    2.400000    5.993615    6.271969    6.921991
    2.500000    6.947313    6.510777    7.649174
    2.600000    7.862147    6.941459    8.250334
    2.700000    8.237702    7.627573    8.713416
    2.800000    8.215092    8.255289    8.995727
    2.900000    8.178177    8.451318    8.980000
    3.000000    8.186975    8.332740    8.686007
    3.100000    8.235737    8.461434    8.484072
    3.200000    8.423294    9.105022    8.591872
    3.300000    8.681916    9.872329    8.768954
    3.400000    8.793885   10.351191    8.797353
    3.500000    8.668847   10.580998    8.704565
    3.600000    8.523349   10.633131    8.572082
    3.700000    8.630100   10.397630    8.461135
    3.800000    8.933205    9.978891    8.432434
    3.900000    9.166717    9.692498    8.476592
    4.000000    9.199620    9.699491    8.528094
    4.100000    9.138808    9.905733    8.598138
    4.200000    9.148137   10.100827    8.679310
    4.300000    9.228643   10.193512    8.640834
    4.400000    9.220673   10.213580    8.408880
    4.500000    8.965893   10.093835    8.040893
    4.600000    8.418418    9.750529    7.613974
    4.700000    7.719506    9.244629    7.211459
    4.800000    7.133613    8.678063    6.970396
    4.900000    6.766669    8.136170    7.010204
    5.000000    6.498912    7.708370    7.253206
    5.100000    6.247915    7.414874    7.467470
    5.200000    6.052077    7.169142    7.533950
    5.300000    5.908796    6.891526    7.473115
    5.400000    5.759070    6.593391    7.319117
    5.500000    5.590158    6.307948    7.100969
    5.600000    5.415368    6.015466    6.817002
    5.700000    5.249959    5.709256    6.450913
    5.800000    5.120004    5.460477    6.061175
    5.900000    4.996501    5.324010    5.718524
    6.000000    4.790190    5.244777    5.396700
    6.100000    4.516587    5.137098    5.089040
    6.200000    4.315999    5.009384    4.876503
    6.300000    4.253294    4.928996    4.785838
    6.400000    4.266024    4.924256    4.754333
    6.500000    4.251150    4.939806    4.727152
    6.600000    4.158478    4.855667    4.696069
    6.700000    4.040461    4.622214    4.643684
    6.800000    3.973891    4.319053    4.497319
    6.900000    3.972474    4.034415    4.202306
    7.000000    4.002943    3.810828    3.825818
    7.100000    4.041049    3.682945    3.501939
    7.200000    4.079982    3.645772    3.294928
    7.300000    4.080027    3.620118    3.190350
    7.400000    3.969112    3.527516    3.127905
    7.500000    3.737777    3.373764    3.032712
    7.600000    3.462653    3.223067    2.900986
    7.700000    3.206187    3.119888    2.794241
    7.800000    2.968749    3.060546    2.743258
    7.900000    2.753306    3.011589    2.735215
    8.000000    2.602375    2.954851    2.744585
    8.100000    2.545907    2.914779    2.730607
    8.200000    2.551708    2.913263    2.675088
    8.300000    2.540487    2.925716    2.616540
    8.400000    2.487874    2.925288    2.614631
    8.500000    2.451155    2.912745    2.690994
    8.600000    2.446124    2.886145    2.794044
    8.700000    2.434990    2.843553    2.842717
    8.800000    2.421886    2.804470    2.814436
    8.900000    2.430672    2.801319    2.765059
    9.000000    2.441533    2.836678    2.768631
    9.100000    2.438357    2.872805    2.852914
    9.200000    2.441857    2.881390    2.985821
    9.300000    2.460282    2.858190    3.108434
    9.400000    2.490260    2.820125    3.184260
    9.500000    2.554728    2.815711    3.244506
    9.600000    2.681255    2.893055    3.363226
    9.700000    2.849789    3.060655    3.559505
    9.800000    3.003080    3.288177    3.775288
    9.900000    3.092536    3.534668    3.953954
   10.000000    3.090454    3.766675    4.094817
   10.100000    3.000444    3.919337    4.196395
   10.200000    2.864801    3.895067    4.198953
   10.300000    2.732405    3.683833    4.075201
   10.500000    2.512211    3.121877    3.700816
   11.000000    1.957862    1.886359    2.314003
   11.500000    1.605145    1.430894    1.700426
   12.000000    1.701133    1.532188    1.814732
   12.500000    2.116324    1.785072    1.841516
   13.000000    1.584442    1.409383    1.378324
   13.500000    1.040483    0.991192    1.038765
   14.000000    0.947172    0.888734    0.908222
   14.500000    0.900437    0.774584    0.808710
   15.000000    0.813553    0.682189    0.744214
   15.500000    0.783106    0.635000    0.668244
   16.000000    0.701468    0.611896    0.614838
   16.500000    0.652903    0.606687    0.567051
   17.000000    0.621837    0.587941    0.558039
   17.500000    0.601916    0.579895    0.520128
   18.000000    0.584302    0.564436    0.478132
   18.500000    0.553050    0.517044    0.456596
   19.000000    0.501637    0.478443    0.448479
   19.500000    0.441719    0.448850    0.425029
   20.000000    0.413621    0.420513    0.404069
   20.500000    0.391466    0.392691    0.382685
   21.000000    0.360662    0.371242    0.366384
   21.500000    0.342859    0.370719    0.339282
```

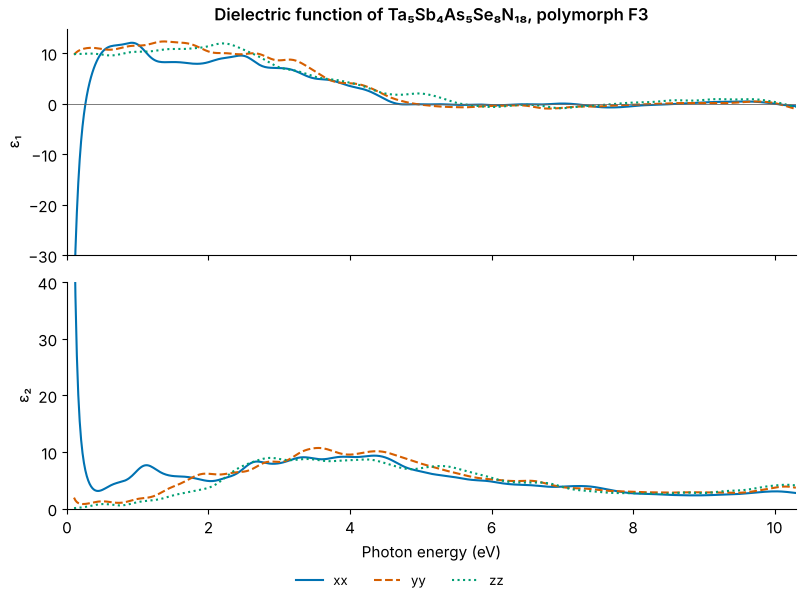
The real (top) and imaginary (bottom) diagonal parts of the dielectric tensor from independent transitions in r²SCAN+rVV10, with the free electrons' term. It is drawn from 0.1 eV, with the scales cut.

The table gives the tensor that results, in the axes above, each value as a mean over 0.02 eV. The complex index is n + ik = √ε, the absorption coefficient is α = 4πk/λ, and the reflectance face on is |(√ε − 1)/(√ε + 1)|². In the table n, k and α are those of the mean of the tensor's diagonal, and R is the mean over its three principal polarisations.

| Energy (eV) | ε₁ xx | ε₁ yy | ε₁ zz | ε₂ xx | ε₂ yy | ε₂ zz | n | k | α (1/µm) | R (%) |
| --- | --- | --- | --- | --- | --- | --- | --- | --- | --- | --- |
| 0.2 | -7.43 | 10.71 | 9.85 | 12.20 | 0.85 | 0.22 | 2.302 | 0.960 | 1.95 | 38.7 |
| 0.3 | 2.96 | 11.02 | 9.91 | 5.00 | 0.92 | 0.41 | 2.847 | 0.371 | 1.13 | 26.5 |
| 0.4 | 7.74 | 11.01 | 9.87 | 3.24 | 1.18 | 0.67 | 3.101 | 0.273 | 1.11 | 26.8 |
| 0.5 | 10.24 | 10.81 | 9.70 | 3.33 | 1.31 | 0.82 | 3.214 | 0.283 | 1.43 | 28.1 |
| 0.6 | 11.28 | 10.68 | 9.55 | 4.00 | 1.20 | 0.76 | 3.255 | 0.305 | 1.86 | 28.6 |
| 0.7 | 11.55 | 10.82 | 9.64 | 4.53 | 1.05 | 0.61 | 3.281 | 0.314 | 2.23 | 29.0 |
| 0.8 | 11.76 | 11.16 | 9.93 | 4.88 | 1.11 | 0.62 | 3.325 | 0.331 | 2.68 | 29.5 |
| 0.9 | 12.04 | 11.42 | 10.19 | 5.60 | 1.42 | 0.86 | 3.372 | 0.389 | 3.55 | 30.2 |
| 1.0 | 11.71 | 11.49 | 10.28 | 6.82 | 1.73 | 1.16 | 3.375 | 0.480 | 4.86 | 30.7 |
| 1.1 | 10.40 | 11.58 | 10.29 | 7.65 | 1.90 | 1.36 | 3.325 | 0.546 | 6.09 | 30.7 |
| 1.2 | 8.98 | 11.89 | 10.38 | 7.39 | 2.11 | 1.47 | 3.276 | 0.558 | 6.79 | 30.5 |
| 1.3 | 8.31 | 12.23 | 10.58 | 6.59 | 2.64 | 1.66 | 3.268 | 0.555 | 7.32 | 30.2 |
| 1.4 | 8.21 | 12.30 | 10.76 | 6.02 | 3.33 | 1.98 | 3.280 | 0.576 | 8.17 | 30.2 |
| 1.5 | 8.23 | 12.18 | 10.82 | 5.77 | 3.90 | 2.35 | 3.284 | 0.610 | 9.28 | 30.2 |
| 1.6 | 8.19 | 12.09 | 10.81 | 5.69 | 4.42 | 2.64 | 3.284 | 0.647 | 10.49 | 30.3 |
| 1.7 | 8.03 | 11.94 | 10.86 | 5.61 | 5.05 | 2.87 | 3.279 | 0.687 | 11.84 | 30.4 |
| 1.8 | 7.90 | 11.55 | 10.96 | 5.40 | 5.69 | 3.12 | 3.266 | 0.726 | 13.24 | 30.4 |
| 1.9 | 7.94 | 10.93 | 11.10 | 5.11 | 6.12 | 3.39 | 3.248 | 0.750 | 14.44 | 30.3 |
| 2.0 | 8.21 | 10.33 | 11.37 | 4.89 | 6.18 | 3.70 | 3.247 | 0.758 | 15.36 | 30.3 |
| 2.1 | 8.65 | 10.04 | 11.74 | 4.95 | 6.05 | 4.27 | 3.278 | 0.776 | 16.52 | 30.7 |
| 2.2 | 8.98 | 10.01 | 11.93 | 5.29 | 6.07 | 5.15 | 3.316 | 0.830 | 18.51 | 31.3 |
| 2.3 | 9.19 | 9.94 | 11.75 | 5.67 | 6.27 | 6.15 | 3.333 | 0.905 | 21.09 | 31.9 |
| 2.4 | 9.44 | 9.80 | 11.27 | 6.21 | 6.43 | 7.00 | 3.337 | 0.981 | 23.87 | 32.5 |
| 2.5 | 9.46 | 9.81 | 10.67 | 7.14 | 6.55 | 7.64 | 3.334 | 1.066 | 27.01 | 33.0 |
| 2.6 | 8.82 | 9.96 | 10.05 | 8.05 | 6.90 | 8.14 | 3.311 | 1.163 | 30.64 | 33.6 |
| 2.7 | 7.85 | 9.89 | 9.39 | 8.33 | 7.57 | 8.57 | 3.258 | 1.252 | 34.25 | 33.9 |
| 2.8 | 7.25 | 9.39 | 8.64 | 8.10 | 8.16 | 8.88 | 3.187 | 1.315 | 37.32 | 33.8 |
| 2.9 | 7.09 | 8.80 | 7.83 | 7.94 | 8.33 | 8.96 | 3.118 | 1.348 | 39.63 | 33.6 |
| 3.0 | 7.05 | 8.57 | 7.19 | 8.03 | 8.25 | 8.79 | 3.074 | 1.359 | 41.32 | 33.4 |
| 3.1 | 6.94 | 8.69 | 6.84 | 8.34 | 8.48 | 8.60 | 3.066 | 1.381 | 43.40 | 33.6 |
| 3.2 | 6.62 | 8.65 | 6.61 | 8.76 | 9.17 | 8.59 | 3.062 | 1.444 | 46.84 | 34.1 |
| 3.3 | 6.03 | 8.13 | 6.28 | 9.05 | 9.94 | 8.71 | 3.024 | 1.527 | 51.08 | 34.7 |
| 3.4 | 5.40 | 7.32 | 5.81 | 9.05 | 10.44 | 8.78 | 2.954 | 1.595 | 54.96 | 35.0 |
| 3.5 | 4.99 | 6.45 | 5.35 | 8.85 | 10.69 | 8.68 | 2.876 | 1.635 | 58.00 | 34.9 |
| 3.6 | 4.83 | 5.56 | 5.05 | 8.73 | 10.69 | 8.50 | 2.809 | 1.656 | 60.44 | 34.8 |
| 3.7 | 4.70 | 4.78 | 4.87 | 8.85 | 10.42 | 8.39 | 2.754 | 1.674 | 62.76 | 34.7 |
| 3.8 | 4.38 | 4.30 | 4.70 | 9.07 | 9.99 | 8.43 | 2.707 | 1.693 | 65.20 | 34.8 |
| 3.9 | 3.91 | 4.10 | 4.45 | 9.18 | 9.66 | 8.51 | 2.661 | 1.712 | 67.67 | 34.8 |
| 4.0 | 3.49 | 4.04 | 4.14 | 9.14 | 9.56 | 8.56 | 2.624 | 1.732 | 70.20 | 34.9 |
| 4.1 | 3.16 | 3.90 | 3.82 | 9.13 | 9.69 | 8.62 | 2.595 | 1.762 | 73.24 | 35.2 |
| 4.2 | 2.81 | 3.56 | 3.40 | 9.22 | 9.93 | 8.69 | 2.559 | 1.813 | 77.18 | 35.8 |
| 4.3 | 2.30 | 3.03 | 2.88 | 9.35 | 10.10 | 8.64 | 2.499 | 1.874 | 81.66 | 36.5 |
| 4.4 | 1.59 | 2.38 | 2.37 | 9.33 | 10.14 | 8.40 | 2.413 | 1.925 | 85.86 | 37.1 |
| 4.5 | 0.85 | 1.69 | 2.01 | 9.05 | 9.98 | 8.02 | 2.308 | 1.953 | 89.06 | 37.4 |
| 4.6 | 0.24 | 1.09 | 1.81 | 8.50 | 9.63 | 7.63 | 2.202 | 1.949 | 90.89 | 37.3 |
| 4.7 | -0.09 | 0.64 | 1.76 | 7.83 | 9.21 | 7.28 | 2.111 | 1.920 | 91.46 | 36.8 |
| 4.8 | -0.14 | 0.29 | 1.84 | 7.25 | 8.80 | 7.03 | 2.048 | 1.879 | 91.40 | 36.2 |
| 4.9 | -0.11 | 0.01 | 1.98 | 6.87 | 8.38 | 6.99 | 2.008 | 1.846 | 91.66 | 35.7 |
| 5.0 | -0.13 | -0.19 | 2.00 | 6.58 | 7.98 | 7.15 | 1.977 | 1.830 | 92.74 | 35.5 |
| 5.1 | -0.15 | -0.35 | 1.82 | 6.29 | 7.62 | 7.35 | 1.942 | 1.824 | 94.31 | 35.5 |
| 5.2 | -0.12 | -0.49 | 1.50 | 6.05 | 7.27 | 7.49 | 1.903 | 1.823 | 96.07 | 35.5 |
| 5.3 | -0.12 | -0.59 | 1.08 | 5.89 | 6.92 | 7.53 | 1.858 | 1.824 | 98.00 | 35.6 |
| 5.4 | -0.17 | -0.65 | 0.60 | 5.73 | 6.59 | 7.42 | 1.804 | 1.824 | 99.82 | 35.6 |
| 5.5 | -0.23 | -0.69 | 0.18 | 5.53 | 6.29 | 7.14 | 1.743 | 1.813 | 101.05 | 35.6 |
| 5.6 | -0.24 | -0.72 | -0.10 | 5.31 | 5.98 | 6.79 | 1.686 | 1.788 | 101.47 | 35.2 |
| 5.7 | -0.20 | -0.68 | -0.29 | 5.12 | 5.68 | 6.46 | 1.640 | 1.755 | 101.38 | 34.7 |
| 5.8 | -0.16 | -0.58 | -0.45 | 5.02 | 5.45 | 6.15 | 1.605 | 1.725 | 101.41 | 34.2 |
| 5.9 | -0.20 | -0.50 | -0.58 | 4.94 | 5.29 | 5.82 | 1.572 | 1.703 | 101.81 | 33.9 |
| 6.0 | -0.29 | -0.45 | -0.66 | 4.80 | 5.18 | 5.46 | 1.533 | 1.678 | 102.03 | 33.5 |
| 6.1 | -0.31 | -0.42 | -0.62 | 4.59 | 5.06 | 5.10 | 1.498 | 1.642 | 101.51 | 32.9 |
| 6.2 | -0.26 | -0.39 | -0.50 | 4.41 | 4.96 | 4.83 | 1.478 | 1.601 | 100.63 | 32.1 |
| 6.3 | -0.18 | -0.34 | -0.35 | 4.29 | 4.89 | 4.67 | 1.473 | 1.569 | 100.16 | 31.3 |
| 6.4 | -0.13 | -0.33 | -0.24 | 4.23 | 4.89 | 4.62 | 1.476 | 1.552 | 100.70 | 30.8 |
| 6.5 | -0.12 | -0.42 | -0.21 | 4.18 | 4.94 | 4.62 | 1.473 | 1.556 | 102.48 | 30.9 |
| 6.6 | -0.15 | -0.65 | -0.26 | 4.11 | 4.89 | 4.64 | 1.450 | 1.568 | 104.87 | 31.4 |
| 6.7 | -0.16 | -0.88 | -0.41 | 4.00 | 4.67 | 4.62 | 1.409 | 1.571 | 106.69 | 31.8 |
| 6.8 | -0.10 | -0.97 | -0.63 | 3.89 | 4.35 | 4.50 | 1.363 | 1.557 | 107.34 | 31.9 |
| 6.9 | -0.01 | -0.93 | -0.83 | 3.85 | 4.05 | 4.24 | 1.322 | 1.530 | 107.02 | 31.7 |
| 7.0 | 0.03 | -0.83 | -0.90 | 3.90 | 3.82 | 3.87 | 1.292 | 1.495 | 106.04 | 31.2 |
| 7.1 | -0.01 | -0.69 | -0.80 | 3.96 | 3.67 | 3.53 | 1.276 | 1.459 | 104.99 | 30.4 |
| 7.2 | -0.12 | -0.59 | -0.63 | 4.00 | 3.61 | 3.32 | 1.270 | 1.435 | 104.73 | 29.8 |
| 7.3 | -0.28 | -0.56 | -0.49 | 4.00 | 3.57 | 3.21 | 1.260 | 1.425 | 105.45 | 29.5 |
| 7.4 | -0.47 | -0.58 | -0.41 | 3.91 | 3.47 | 3.11 | 1.234 | 1.417 | 106.29 | 29.5 |
| 7.5 | -0.64 | -0.56 | -0.33 | 3.73 | 3.33 | 2.98 | 1.200 | 1.396 | 106.09 | 29.2 |
| 7.6 | -0.73 | -0.48 | -0.21 | 3.50 | 3.20 | 2.86 | 1.172 | 1.359 | 104.69 | 28.5 |
| 7.7 | -0.75 | -0.39 | -0.07 | 3.26 | 3.12 | 2.79 | 1.158 | 1.320 | 103.03 | 27.6 |
| 7.8 | -0.71 | -0.32 | 0.04 | 3.03 | 3.08 | 2.76 | 1.151 | 1.285 | 101.58 | 26.7 |
| 7.9 | -0.61 | -0.27 | 0.14 | 2.84 | 3.03 | 2.75 | 1.149 | 1.251 | 100.15 | 25.8 |
| 8.0 | -0.48 | -0.22 | 0.21 | 2.71 | 2.98 | 2.75 | 1.153 | 1.220 | 98.95 | 24.9 |
| 8.1 | -0.36 | -0.16 | 0.25 | 2.65 | 2.93 | 2.74 | 1.159 | 1.197 | 98.25 | 24.1 |
| 8.2 | -0.28 | -0.10 | 0.28 | 2.62 | 2.90 | 2.69 | 1.163 | 1.177 | 97.82 | 23.4 |
| 8.3 | -0.24 | -0.05 | 0.37 | 2.57 | 2.88 | 2.63 | 1.166 | 1.156 | 97.22 | 22.8 |
| 8.4 | -0.19 | -0.01 | 0.49 | 2.51 | 2.86 | 2.61 | 1.174 | 1.131 | 96.33 | 22.0 |
| 8.5 | -0.12 | 0.05 | 0.62 | 2.45 | 2.84 | 2.66 | 1.192 | 1.112 | 95.79 | 21.4 |
| 8.6 | -0.04 | 0.11 | 0.68 | 2.41 | 2.86 | 2.77 | 1.212 | 1.105 | 96.36 | 21.0 |
| 8.7 | 0.03 | 0.12 | 0.65 | 2.38 | 2.90 | 2.85 | 1.222 | 1.108 | 97.66 | 20.9 |
| 8.8 | 0.10 | 0.12 | 0.61 | 2.36 | 2.91 | 2.84 | 1.223 | 1.105 | 98.58 | 20.8 |
| 8.9 | 0.18 | 0.11 | 0.63 | 2.36 | 2.90 | 2.78 | 1.226 | 1.093 | 98.61 | 20.4 |
| 9.0 | 0.25 | 0.12 | 0.75 | 2.37 | 2.90 | 2.77 | 1.240 | 1.080 | 98.51 | 20.0 |
| 9.1 | 0.31 | 0.12 | 0.86 | 2.41 | 2.90 | 2.85 | 1.262 | 1.077 | 99.37 | 19.8 |
| 9.2 | 0.35 | 0.11 | 0.90 | 2.46 | 2.89 | 3.00 | 1.279 | 1.086 | 101.30 | 20.0 |
| 9.3 | 0.37 | 0.12 | 0.87 | 2.51 | 2.85 | 3.11 | 1.287 | 1.097 | 103.41 | 20.2 |
| 9.4 | 0.40 | 0.16 | 0.83 | 2.55 | 2.82 | 3.18 | 1.294 | 1.100 | 104.80 | 20.2 |
| 9.5 | 0.43 | 0.26 | 0.84 | 2.61 | 2.82 | 3.23 | 1.311 | 1.100 | 105.91 | 20.1 |
| 9.6 | 0.44 | 0.37 | 0.88 | 2.71 | 2.90 | 3.34 | 1.342 | 1.112 | 108.22 | 20.3 |
| 9.7 | 0.40 | 0.43 | 0.88 | 2.83 | 3.06 | 3.54 | 1.372 | 1.146 | 112.63 | 21.0 |
| 9.8 | 0.31 | 0.42 | 0.77 | 2.94 | 3.28 | 3.77 | 1.390 | 1.196 | 118.83 | 22.3 |
| 9.9 | 0.17 | 0.32 | 0.58 | 3.02 | 3.50 | 3.95 | 1.391 | 1.256 | 125.99 | 23.8 |
| 10.0 | -0.01 | 0.12 | 0.34 | 3.06 | 3.73 | 4.10 | 1.375 | 1.319 | 133.72 | 25.6 |
| 10.1 | -0.21 | -0.22 | 0.05 | 3.03 | 3.89 | 4.20 | 1.339 | 1.385 | 141.81 | 27.6 |
| 10.2 | -0.38 | -0.64 | -0.31 | 2.93 | 3.89 | 4.22 | 1.277 | 1.441 | 148.99 | 29.7 |
| 10.5 | -0.59 | -1.42 | -1.16 | 2.52 | 3.11 | 3.71 | 1.056 | 1.474 | 156.89 | 33.8 |
| 11.0 | -0.56 | -1.38 | -1.42 | 1.95 | 1.90 | 2.31 | 0.781 | 1.315 | 146.63 | 36.2 |
| 11.5 | -0.34 | -0.73 | -0.81 | 1.60 | 1.43 | 1.69 | 0.730 | 1.077 | 125.50 | 29.8 |
| 12.0 | 0.12 | -0.27 | -0.51 | 1.73 | 1.54 | 1.82 | 0.863 | 0.983 | 119.61 | 22.5 |
| 12.5 | -0.21 | -0.46 | -0.67 | 2.15 | 1.80 | 1.84 | 0.876 | 1.102 | 139.67 | 26.3 |
| 13.0 | -0.91 | -0.81 | -0.89 | 1.61 | 1.41 | 1.38 | 0.646 | 1.134 | 149.45 | 35.4 |
| 13.5 | -0.54 | -0.60 | -0.69 | 1.03 | 0.98 | 1.02 | 0.536 | 0.946 | 129.50 | 34.2 |
| 14.0 | -0.31 | -0.42 | -0.44 | 0.95 | 0.89 | 0.91 | 0.549 | 0.833 | 118.23 | 29.0 |
| 14.5 | -0.23 | -0.30 | -0.34 | 0.88 | 0.78 | 0.81 | 0.540 | 0.763 | 112.16 | 27.0 |
| 15.0 | -0.12 | -0.20 | -0.24 | 0.79 | 0.69 | 0.75 | 0.539 | 0.690 | 104.92 | 24.3 |
| 15.5 | -0.05 | -0.07 | -0.15 | 0.77 | 0.63 | 0.66 | 0.550 | 0.626 | 98.36 | 21.5 |
| 16.0 | 0.00 | 0.03 | -0.06 | 0.70 | 0.62 | 0.61 | 0.562 | 0.572 | 92.73 | 18.8 |
| 16.5 | 0.07 | 0.08 | 0.01 | 0.66 | 0.60 | 0.57 | 0.577 | 0.529 | 88.40 | 16.6 |
| 17.0 | 0.11 | 0.14 | 0.08 | 0.62 | 0.60 | 0.56 | 0.595 | 0.496 | 85.44 | 14.7 |
| 17.5 | 0.17 | 0.16 | 0.11 | 0.61 | 0.58 | 0.53 | 0.607 | 0.471 | 83.52 | 13.5 |
| 18.0 | 0.18 | 0.18 | 0.15 | 0.60 | 0.56 | 0.47 | 0.607 | 0.448 | 81.71 | 12.8 |
| 18.5 | 0.17 | 0.19 | 0.22 | 0.55 | 0.52 | 0.46 | 0.606 | 0.419 | 78.60 | 12.0 |
| 19.0 | 0.19 | 0.22 | 0.24 | 0.50 | 0.47 | 0.45 | 0.609 | 0.389 | 75.00 | 11.1 |
| 19.5 | 0.21 | 0.25 | 0.27 | 0.44 | 0.45 | 0.43 | 0.610 | 0.360 | 71.16 | 10.4 |
| 20.0 | 0.27 | 0.27 | 0.29 | 0.42 | 0.42 | 0.40 | 0.622 | 0.332 | 67.36 | 9.3 |
| 20.5 | 0.29 | 0.30 | 0.32 | 0.39 | 0.39 | 0.38 | 0.630 | 0.307 | 63.69 | 8.4 |
| 21.0 | 0.32 | 0.33 | 0.35 | 0.36 | 0.37 | 0.37 | 0.642 | 0.284 | 60.48 | 7.5 |
| 21.5 | 0.35 | 0.35 | 0.36 | 0.34 | 0.37 | 0.34 | 0.652 | 0.269 | 58.66 | 6.9 |

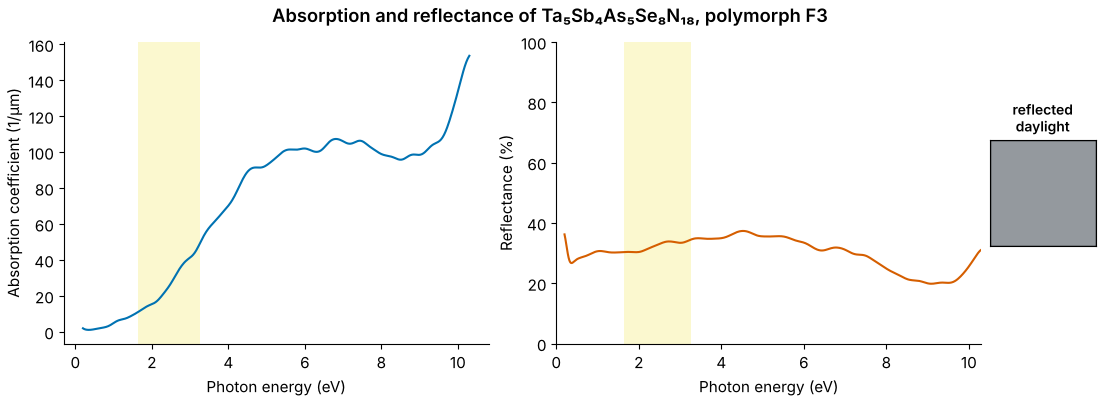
The absorption coefficient of the mean permittivity (left), and the reflectance face on as a mean over polarisations, smoothed by 0.05 eV (middle). Yellow marks the visible range. The square is the colour of reflected daylight.

Reflected daylight has the CIELAB coordinates L* 63, a* -1, b* -3, which is grey.

These are the most prominent peaks of the mean ε₂ between bands below 10 eV, after smoothing by 0.1 eV.

| Energy (eV) | ε₂ |
| --- | --- |
| 3.48 | 9.36 |

#### Energy loss and films

A fast electron loses energy in proportion to −Im(1/ε), which peaks at a plasmon, where ε₁ passes through zero. A peak at which ε₁ stays far from zero comes from transitions between bands, and the main plasmon can lie above the range shown. Local fields, which are left out, move such peaks.

A free-standing film of thickness d passes the share |(1 − r²) e^(iδ) / (1 − r² e^(2iδ))|² of the light, with r = (√ε − 1)/(√ε + 1) and δ = 2π √ε d/λ. The table gives it in %, for the mean permittivity.

| Wavelength (nm) | 5 nm | 20 nm | 50 nm |
| --- | --- | --- | --- |
| 193 | 52.5 | 12.3 | 0.6 |
| 248 | 46.9 | 10.9 | 0.8 |
| 355 | 49.1 | 14.5 | 3.2 |
| 405 | 55.2 | 18.4 | 6.6 |
| 486 | 62.1 | 22.6 | 11.6 |
| 589 | 74.2 | 33.0 | 18.0 |
| 656 | 77.5 | 37.2 | 19.2 |
| 1064 | 88.4 | 56.8 | 28.5 |
| 1550 | 94.8 | 74.6 | 43.3 |
| 2500 | 97.4 | 87.3 | 64.6 |

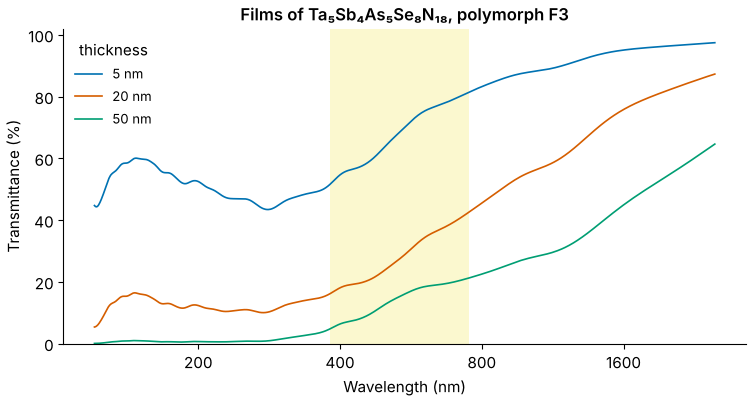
The transmittance of free-standing films of fine grains. Yellow marks the visible range.

#### Error bars

Each value was found again on each mesh alone. Its error bar is their standard deviation. The meshes are close to each other, and all have the same count along a₃, so that covers only part of the sampling's error, and not the smearing, the functional or the assumed damping.

|  | Value | 6×2×2 | 7×2×2 | 7×3×2 | ± |
| --- | --- | --- | --- | --- | --- |
| Plasma edge along x, where ε₁ first rises through zero (eV) | 0.26 | 0.20 | 0.29 | 0.29 | 0.05 |
| Plasma energy of the free electrons, as a root mean square (eV) | 0.60 | 0.49 | 0.66 | 0.65 | 0.10 |
| Greatest principal plasma energy (eV) | 1.03 | 0.83 | 1.12 | 1.11 | 0.17 |
| Reflectance at 193 nm (%) | 30.8 | 31.0 | 30.5 | 30.9 | 0.3 |
| Reflectance at 450 nm (%) | 33.9 | 33.7 | 34.0 | 34.1 | 0.2 |
| Reflectance at 589 nm (%) | 30.7 | 31.2 | 30.6 | 30.5 | 0.4 |
| Reflectance at 1550 nm (%) | 29.5 | 30.0 | 29.3 | 29.3 | 0.4 |

#### Limits

The filling is smeared by 0.2 eV, which lowers the plasma energy of a band not much wider than that. The error bars don't cover it.

Along an axis with only two k-points symmetry can cancel the velocity, so VASP's plasma energy along it is probably too low, and a value near zero isn't a result.

The plasma energy isn't converged with the k-mesh, and so neither is the infrared.

n, k, α, the loss function and the films use the plain mean of ε, which is rough wherever ε₁ has unlike signs along the axes.





Further known sources of error: the limited number of empty bands.

## Ion migration in Ta5Sb4As5Se8N18, polymorph F3

Barriers to a vacancy's hops by the climbing-image nudged elastic band, in a learned interatomic potential that is given the cell's charge. It asks whether any ion moves easily enough to conduct. Only single vacancies are followed. Interstitials, the cost of making a vacancy, its trapping by dopants, grain boundaries and electronic conduction are left out, and the nuclei are classical. In the r²SCAN+rVV10 relaxation this structure had no gap, though a hybrid functional may open one. In a true metal the charges are only nominal, and a real vacancy would be screened. No run with vacancies was made. No barrier was checked in DFT.

Polymorph F3 has several orderings. Only F3-1 was run, and it stands for orderings that have 100% of the weight at 300 K. No run is long enough for the orderings to come to equilibrium, so each keeps the one that it began with unless atoms are seen to move.

### The cell

The hops below are between the numbered atoms of the cell as the potential relaxed it.

Relaxed again in the learned potential, the cell has 40 atoms, with a = 3.563, b = 11.581 and c = 21.646 Å, α = 96.2°, β = 93.0° and γ = 98.8°. Its volume is 21.880 Å³ per atom, 0.1% more than in r²SCAN+rVV10. This is the smallest cell with its shortest edges, and all directions below refer to it.

(This table is printed above, under “Molecular dynamics of Ta5Sb4As5Se8N18, polymorph F3”.)

### Hops of an Se vacancy

Taking out one Se ion leaves a cell of charge +2, by the nominal charges, and that was given to the potential. The box was 3×1×1 cells, with 120 sites and a width of 10.5 Å. All energies are differences at one charge. In P1 the cell's 8 Se sites are of 8 kinds, with 54 distinct hops of up to 6.5 Å. The shortest, and any others needed to join the sites, were calculated, 24 in all. A longer hop, or a way through another element's sites, can be easier, so the barriers below are upper bounds in that respect.

For each hop both ends were relaxed, and a band of seven images between them was relaxed with its highest image climbing to the saddle, until no nudged force was over 0.03 eV/Å. Each band follows, with the moving ion's fractional coordinates. Energies are measured from the lowest point of all the bands, which is the vacancy's lowest form and can lie between two sites. A band can settle on a ridge or fail to converge, so those that failed, and those within 0.25 eV of the highest crossing, were tried twice more from other starts. The lowest is kept.

Hop 1 takes the ion from the site of atom 30 in cell [0 0 0] to that of atom 27. At the highest image its neighbours are Ta at 2.48, Ta at 2.60, N at 3.03, Se at 3.04, Se at 3.28, N at 3.47 Å.

| Path (Å) | x | y | z | Energy (eV) |
| --- | --- | --- | --- | --- |
| 0.00 | 0.557 | 0.810 | 0.754 | 1.068 |
| 0.68 | 0.563 | 0.832 | 0.759 | 1.153 |
| 1.34 | 0.566 | 0.872 | 0.754 | 1.163 |
| 2.00 | 0.554 | 0.891 | 0.747 | 1.145 |
| 2.65 | 0.483 | 0.905 | 0.728 | 1.474 |
| 3.29 | 0.375 | 0.926 | 0.714 | 1.700 |
| 3.80 | 0.286 | 0.946 | 0.706 | 1.567 |
| 4.32 | 0.197 | 0.965 | 0.701 | 1.297 |
| 4.85 | 0.154 | 0.977 | 0.698 | 1.248 |

Hop 2 takes the ion from the site of atom 30 in cell [−1 0 0] to that of atom 27. At the highest image its neighbours are Ta at 2.48, Ta at 2.60, Se at 3.04, N at 3.05, Se at 3.28, As at 3.49 Å.

| Path (Å) | x | y | z | Energy (eV) |
| --- | --- | --- | --- | --- |
| 0.00 | -0.416 | 0.809 | 0.754 | 1.068 |
| 0.69 | -0.389 | 0.836 | 0.758 | 1.171 |
| 1.38 | -0.352 | 0.879 | 0.753 | 1.168 |
| 2.06 | -0.339 | 0.888 | 0.748 | 1.176 |
| 2.72 | -0.265 | 0.903 | 0.728 | 1.494 |
| 3.37 | -0.145 | 0.924 | 0.714 | 1.720 |
| 3.88 | -0.043 | 0.944 | 0.706 | 1.592 |
| 4.39 | 0.060 | 0.964 | 0.701 | 1.318 |
| 4.90 | 0.117 | 0.977 | 0.698 | 1.246 |

Hop 3 takes the ion from the site of atom 30 in cell [−1 0 0] to that of atom 28. At the highest image its neighbours are Ta at 2.48, Ta at 2.58, As at 2.77, N at 2.89, Se at 2.97, Ta at 3.10 Å.

| Path (Å) | x | y | z | Energy (eV) |
| --- | --- | --- | --- | --- |
| 0.00 | -0.406 | 0.809 | 0.771 | 0.922 |
| 0.68 | -0.372 | 0.811 | 0.786 | 1.057 |
| 1.37 | -0.323 | 0.812 | 0.809 | 1.489 |
| 2.07 | -0.254 | 0.813 | 0.838 | 1.976 |
| 2.77 | -0.149 | 0.808 | 0.863 | 2.214 |
| 3.22 | -0.068 | 0.798 | 0.871 | 1.990 |
| 3.65 | 0.010 | 0.785 | 0.877 | 1.534 |
| 4.10 | 0.062 | 0.778 | 0.882 | 1.303 |
| 4.56 | 0.082 | 0.775 | 0.885 | 1.247 |

Hop 4 takes the ion from the site of atom 30 in cell [0 0 0] to that of atom 28. At the highest image its neighbours are Ta at 2.48, Ta at 2.56, As at 2.76, N at 2.89, Se at 2.97, Ta at 3.10 Å.

| Path (Å) | x | y | z | Energy (eV) |
| --- | --- | --- | --- | --- |
| 0.00 | 0.553 | 0.810 | 0.772 | 0.917 |
| 0.68 | 0.532 | 0.812 | 0.786 | 1.040 |
| 1.36 | 0.499 | 0.813 | 0.809 | 1.487 |
| 2.06 | 0.449 | 0.815 | 0.837 | 1.988 |
| 2.76 | 0.356 | 0.810 | 0.863 | 2.229 |
| 3.20 | 0.272 | 0.800 | 0.871 | 2.017 |
| 3.65 | 0.184 | 0.787 | 0.877 | 1.560 |
| 4.11 | 0.125 | 0.778 | 0.882 | 1.302 |
| 4.59 | 0.106 | 0.776 | 0.886 | 1.248 |

Hop 8 takes the ion from the site of atom 25 in cell [−1 0 0] to that of atom 25. At the highest image its neighbours are Sb at 2.61, Sb at 2.63, Sb at 3.56, Sb at 3.57, As at 3.62, N at 3.67 Å.

| Path (Å) | x | y | z | Energy (eV) |
| --- | --- | --- | --- | --- |
| 0.00 | -0.057 | 0.166 | 0.192 | 0.682 |
| 0.68 | -0.041 | 0.174 | 0.189 | 0.691 |
| 1.35 | 0.017 | 0.200 | 0.183 | 0.961 |
| 2.02 | 0.146 | 0.234 | 0.185 | 1.357 |
| 3.24 | 0.311 | 0.260 | 0.200 | 1.284 |
| 4.46 | 0.422 | 0.267 | 0.206 | 1.284 |
| 5.68 | 0.546 | 0.257 | 0.200 | 1.300 |
| 6.91 | 0.753 | 0.201 | 0.190 | 1.062 |
| 8.15 | 0.831 | 0.165 | 0.193 | 0.686 |

Hop 9 takes the ion from the site of atom 26 in cell [−1 0 0] to that of atom 26. At the highest image its neighbours are Ta at 2.76, Se at 2.85, Ta at 2.87, N at 3.02, N at 3.10, N at 3.10 Å.

| Path (Å) | x | y | z | Energy (eV) |
| --- | --- | --- | --- | --- |
| 0.00 | -0.476 | 0.505 | 0.926 | 0.940 |
| 0.68 | -0.445 | 0.502 | 0.924 | 0.950 |
| 1.36 | -0.321 | 0.497 | 0.919 | 1.242 |
| 2.03 | -0.170 | 0.482 | 0.915 | 1.750 |
| 2.70 | -0.022 | 0.467 | 0.915 | 1.878 |
| 3.37 | 0.139 | 0.488 | 0.916 | 1.628 |
| 4.05 | 0.307 | 0.501 | 0.921 | 1.102 |
| 4.74 | 0.403 | 0.505 | 0.925 | 0.946 |
| 5.45 | 0.420 | 0.505 | 0.926 | 0.938 |

Hop 10 takes the ion from the site of atom 28 in cell [−1 0 0] to that of atom 28. At the highest image its neighbours are Ta at 2.52, As at 2.79, Ta at 2.95, Ta at 3.05, As at 3.05, Se at 3.17 Å.

| Path (Å) | x | y | z | Energy (eV) |
| --- | --- | --- | --- | --- |
| 0.00 | -0.902 | 0.770 | 0.892 | 0.916 |
| 0.62 | -0.853 | 0.773 | 0.892 | 1.009 |
| 1.25 | -0.728 | 0.784 | 0.895 | 1.437 |
| 1.87 | -0.579 | 0.795 | 0.896 | 1.841 |
| 2.51 | -0.415 | 0.801 | 0.894 | 1.981 |
| 3.27 | -0.230 | 0.792 | 0.899 | 1.762 |
| 4.03 | -0.063 | 0.782 | 0.898 | 1.314 |
| 4.78 | 0.053 | 0.771 | 0.894 | 0.987 |
| 5.53 | 0.102 | 0.770 | 0.893 | 0.916 |

Hop 12 takes the ion from the site of atom 31 in cell [−1 0 0] to that of atom 31. At the highest image its neighbours are Sb at 2.61, Sb at 2.61, Sb at 2.87, Sb at 3.32, As at 3.72, As at 3.72 Å. The tries that converged had saddles at 1.060, 1.059 and 1.056 eV.

| Path (Å) | x | y | z | Energy (eV) |
| --- | --- | --- | --- | --- |
| 0.00 | -0.258 | 0.764 | 0.103 | 0.001 |
| 1.05 | -0.207 | 0.750 | 0.097 | 0.226 |
| 2.10 | -0.027 | 0.753 | 0.100 | 0.913 |
| 3.14 | 0.155 | 0.758 | 0.107 | 1.056 |
| 3.89 | 0.302 | 0.755 | 0.105 | 0.933 |
| 4.64 | 0.416 | 0.749 | 0.101 | 0.841 |
| 5.40 | 0.501 | 0.746 | 0.098 | 0.460 |
| 6.16 | 0.550 | 0.753 | 0.099 | 0.108 |
| 6.91 | 0.573 | 0.765 | 0.104 | 0.004 |

Hop 19 takes the ion from the site of atom 31 in cell [0 0 1] to that of atom 28. At the highest image its neighbours are As at 2.31, Sb at 2.93, As at 3.37, Sb at 3.39, Se at 3.40, Se at 3.50 Å.

| Path (Å) | x | y | z | Energy (eV) |
| --- | --- | --- | --- | --- |
| 0.00 | 0.669 | 0.749 | 1.104 | 0.917 |
| 1.31 | 0.643 | 0.739 | 1.091 | 0.952 |
| 2.62 | 0.617 | 0.748 | 1.074 | 1.220 |
| 3.92 | 0.605 | 0.800 | 1.042 | 1.928 |
| 5.22 | 0.421 | 0.779 | 0.995 | 2.103 |
| 6.10 | 0.342 | 0.767 | 0.964 | 1.953 |
| 6.99 | 0.220 | 0.758 | 0.931 | 1.492 |
| 7.90 | 0.115 | 0.766 | 0.904 | 0.225 |
| 8.82 | 0.105 | 0.771 | 0.892 | 0.001 |

Hop 20 takes the ion from the site of atom 31 in cell [−1 0 1] to that of atom 28. At the highest image its neighbours are As at 2.31, Sb at 2.91, As at 3.38, Se at 3.38, Sb at 3.44, Se at 3.50 Å.

| Path (Å) | x | y | z | Energy (eV) |
| --- | --- | --- | --- | --- |
| 0.00 | -0.371 | 0.749 | 1.103 | 0.923 |
| 1.30 | -0.360 | 0.739 | 1.090 | 0.971 |
| 2.60 | -0.339 | 0.750 | 1.072 | 1.277 |
| 3.90 | -0.288 | 0.802 | 1.039 | 1.973 |
| 5.19 | -0.155 | 0.779 | 0.992 | 2.127 |
| 6.07 | -0.105 | 0.767 | 0.961 | 1.972 |
| 6.96 | -0.011 | 0.759 | 0.929 | 1.440 |
| 7.86 | 0.084 | 0.769 | 0.902 | 0.193 |
| 8.78 | 0.094 | 0.774 | 0.891 | 0.000 |

Hop 23 takes the ion from the site of atom 30 in cell [0 0 0] to that of atom 26. At the highest image its neighbours are Ta at 2.49, Se at 2.57, Se at 2.60, As at 3.07, As at 3.35, Ta at 3.47 Å.

| Path (Å) | x | y | z | Energy (eV) |
| --- | --- | --- | --- | --- |
| 0.00 | 0.563 | 0.803 | 0.745 | 0.942 |
| 1.48 | 0.571 | 0.817 | 0.762 | 2.328 |
| 2.97 | 0.571 | 0.815 | 0.781 | 2.946 |
| 4.44 | 0.589 | 0.793 | 0.833 | 3.602 |
| 5.90 | 0.594 | 0.744 | 0.884 | 4.543 |
| 6.97 | 0.582 | 0.711 | 0.910 | 4.462 |
| 8.04 | 0.542 | 0.639 | 0.922 | 4.000 |
| 9.10 | 0.501 | 0.559 | 0.923 | 2.206 |
| 10.17 | 0.469 | 0.502 | 0.922 | 1.248 |

A hop's forward barrier is its saddle less its start, and its backward one the saddle less its end. The last column is the furthest that any other atom ends from where it began, which is large when the hop rearranges its surroundings.

| Hop | Length (Å) | Start (eV) | Saddle (eV) | End (eV) | Forward (eV) | Back (eV) | Steps | Others move (Å) |
| --- | --- | --- | --- | --- | --- | --- | --- | --- |
| 1 | 3.24 | 1.068 | 1.700 | 1.248 | 0.631 | 0.452 | 285 | 0.48 |
| 2 | 3.24 | 1.068 | 1.720 | 1.246 | 0.652 | 0.474 | 246 | 0.49 |
| 3 | 3.43 | 0.922 | 2.214 | 1.247 | 1.293 | 0.967 | 128 | 0.47 |
| 4 | 3.43 | 0.917 | 2.229 | 1.248 | 1.312 | 0.981 | 152 | 0.46 |
| 5 | 3.56 | did not converge |  |  |  |  |  |  |
| 6 | 3.56 | did not converge |  |  |  |  |  |  |
| 7 | 3.56 | did not converge |  |  |  |  |  |  |
| 8 | 3.56 | 0.682 | 1.357 | 0.686 | 0.675 | 0.671 | 399 | 0.39 |
| 9 | 3.56 | 0.940 | 1.878 | 0.938 | 0.938 | 0.940 | 267 | 0.58 |
| 10 | 3.56 | 0.916 | 1.981 | 0.916 | 1.065 | 1.065 | 252 | 0.48 |
| 11 | 3.56 | did not converge |  |  |  |  |  |  |
| 12 | 3.56 | 0.001 | 1.056 | 0.004 | 1.055 | 1.052 | 270 | 1.96 |
| 13 | 3.63 | did not converge |  |  |  |  |  |  |
| 14 | 3.63 | did not converge |  |  |  |  |  |  |
| 15 | 3.72 | did not converge |  |  |  |  |  |  |
| 16 | 3.72 | did not converge |  |  |  |  |  |  |
| 17 | 4.39 | did not converge |  |  |  |  |  |  |
| 18 | 4.55 | did not converge |  |  |  |  |  |  |
| 19 | 4.89 | 0.917 | 2.103 | 0.001 | 1.185 | 2.101 | 298 | 1.35 |
| 20 | 4.89 | 0.923 | 2.127 | 0.000 | 1.204 | 2.127 | 306 | 1.34 |
| 21 | 4.93 | did not converge |  |  |  |  |  |  |
| 22 | 5.19 | did not converge |  |  |  |  |  |  |
| 23 | 5.24 | 0.942 | 4.543 | 1.248 | 3.601 | 3.295 | 371 | 0.44 |
| 24 | 5.25 | did not converge |  |  |  |  |  |  |

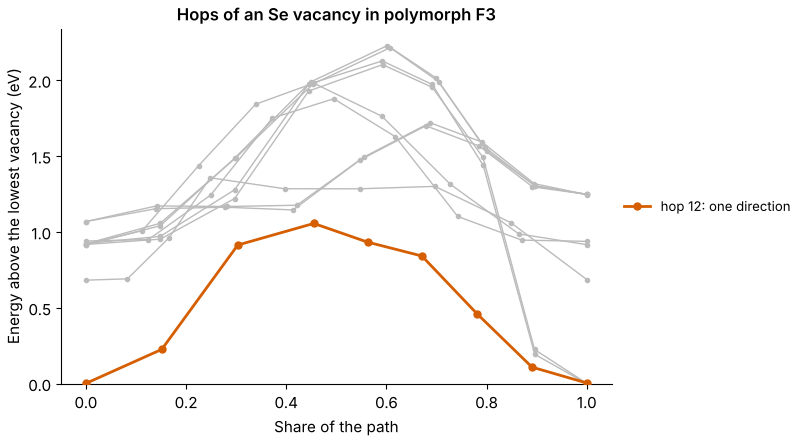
The energy along the ten lowest hops of an Se vacancy in polymorph F3, with a point for each image of the band. The coloured ones are those that first open a way across the crystal.

The ends also give a vacancy's energy on each kind of site. Where the lowest and highest differ, the vacancy can relax in more than one way.

| Atoms | Lowest end (eV) | Highest end (eV) |
| --- | --- | --- |
| 31 | 0.000 | 0.004 |
| 25 | 0.682 | 0.686 |
| 28 | 0.916 | 0.923 |
| 26 | 0.938 | 0.942 |
| 27 | 1.068 | 1.068 |
| 30 | 1.246 | 1.248 |

An easy hop may only rattle a vacancy between two sites. So the hops and their copies under the symmetry were added in order of their saddles, until they joined a site to its own image in another cell. That saddle, measured from the lowest vacancy, is the barrier to crossing the crystal.

| Crosses | Barrier (eV) | Set by hop |
| --- | --- | --- |
| along [1 0 0] | 1.056 | 12 |

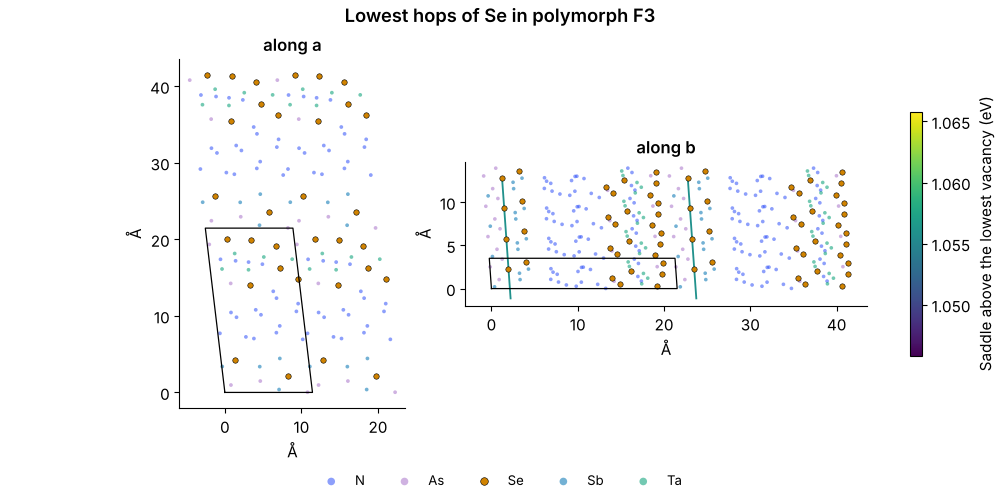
The Se sites of polymorph F3 (outlined) and the hops between them whose saddles lie at most 1.06 eV above the lowest vacancy, drawn as straight lines and coloured by that height. They cross the crystal along [1 0 0]. The black outline is the smallest cell (a, b, c = 3.56, 11.58, 21.65 Å; α, β, γ = 96°, 93°, 99°), whose axes needn't be the conventional cell's. Hops that overlap in projection may lie at different depths.

An Se vacancy crosses the crystal along [1 0 0] over 1.06 eV. The barrier in another direction isn't known, as the bands that would join the sites that way did not converge. Of the 24 bands, 13 did not converge and are left out, so an easier way may exist.

With no vacancies put in, the molecular dynamics of the perfect crystal resolved a D for Se at 1225 and 1525 K. At 1525 K it was 2.0 × 10⁻⁵ cm²/s, with 37 of 64 atoms beyond 2 Å and 16 beyond 6 Å. Of the other atoms 71% went beyond 2 Å, so this may be a part of the box that slid, and not this ion's own motion.

### Hops of an N vacancy

Taking out one N ion leaves a cell of charge +3, by the nominal charges, and that was given to the potential. The box was 3×1×1 cells, with 120 sites and a width of 10.5 Å. All energies are differences at one charge. In P1 the cell's 18 N sites are of 18 kinds, with 286 distinct hops of up to 6.5 Å. The shortest, and any others needed to join the sites, were calculated, 49 in all. A longer hop, or a way through another element's sites, can be easier, so the barriers below are upper bounds in that respect.

For each hop both ends were relaxed, and a band of seven images between them was relaxed with its highest image climbing to the saddle, until no nudged force was over 0.03 eV/Å. Each band follows, with the moving ion's fractional coordinates. Energies are measured from the lowest point of all the bands, which is the vacancy's lowest form and can lie between two sites. A band can settle on a ridge or fail to converge, so those that failed, and those within 0.25 eV of the highest crossing, were tried twice more from other starts. The lowest is kept.

Hop 1 takes the ion from the site of atom 10 in cell [0 0 0] to that of atom 8. At the highest image its neighbours are N at 3.26, N at 3.34, N at 3.37, N at 3.38, N at 3.42, N at 3.44 Å.

| Path (Å) | x | y | z | Energy (eV) |
| --- | --- | --- | --- | --- |
| 0.00 | 0.098 | 0.216 | 0.462 | 4.940 |
| 0.14 | 0.108 | 0.214 | 0.467 | 4.937 |
| 0.27 | 0.119 | 0.212 | 0.472 | 4.936 |
| 0.40 | 0.129 | 0.211 | 0.478 | 4.936 |
| 0.51 | 0.138 | 0.211 | 0.482 | 4.937 |
| 0.60 | 0.148 | 0.209 | 0.486 | 4.938 |
| 0.69 | 0.156 | 0.204 | 0.485 | 4.938 |
| 0.78 | 0.160 | 0.200 | 0.483 | 4.938 |
| 0.86 | 0.164 | 0.197 | 0.482 | 4.940 |

Hop 2 takes the ion from the site of atom 16 in cell [0 0 0] to that of atom 3. At the highest image its neighbours are N at 3.22, N at 3.26, N at 3.34, N at 3.36, N at 3.36, N at 3.39 Å.

| Path (Å) | x | y | z | Energy (eV) |
| --- | --- | --- | --- | --- |
| 0.00 | 0.658 | 0.481 | 0.491 | 4.920 |
| 0.08 | 0.654 | 0.482 | 0.488 | 4.920 |
| 0.15 | 0.649 | 0.484 | 0.486 | 4.921 |
| 0.23 | 0.643 | 0.486 | 0.484 | 4.921 |
| 0.31 | 0.636 | 0.490 | 0.482 | 4.922 |
| 0.39 | 0.627 | 0.493 | 0.480 | 4.923 |
| 0.48 | 0.617 | 0.498 | 0.479 | 4.925 |
| 0.58 | 0.607 | 0.504 | 0.478 | 4.926 |
| 0.68 | 0.595 | 0.509 | 0.476 | 4.929 |

Hop 3 takes the ion from the site of atom 13 in cell [0 0 0] to that of atom 12. At the highest image its neighbours are N at 3.37, N at 3.38, N at 3.44, N at 3.45, N at 3.54, N at 3.60 Å.

| Path (Å) | x | y | z | Energy (eV) |
| --- | --- | --- | --- | --- |
| 0.00 | 0.143 | 0.714 | 0.395 | 4.956 |
| 0.13 | 0.153 | 0.710 | 0.390 | 4.954 |
| 0.26 | 0.164 | 0.705 | 0.385 | 4.953 |
| 0.38 | 0.173 | 0.701 | 0.381 | 4.953 |
| 0.49 | 0.180 | 0.696 | 0.377 | 4.953 |
| 0.58 | 0.185 | 0.691 | 0.374 | 4.954 |
| 0.67 | 0.187 | 0.686 | 0.371 | 4.954 |
| 0.74 | 0.188 | 0.681 | 0.370 | 4.955 |
| 0.82 | 0.188 | 0.676 | 0.368 | 4.957 |

Hop 4 takes the ion from the site of atom 6 in cell [0 −1 0] to that of atom 1. At the highest image its neighbours are N at 3.44, N at 3.47, N at 3.53, N at 3.56, N at 3.65, Sb at 3.65 Å.

| Path (Å) | x | y | z | Energy (eV) |
| --- | --- | --- | --- | --- |
| 0.00 | 0.339 | -0.028 | 0.326 | 4.958 |
| 0.13 | 0.349 | -0.022 | 0.329 | 4.954 |
| 0.25 | 0.358 | -0.016 | 0.334 | 4.953 |
| 0.36 | 0.367 | -0.010 | 0.338 | 4.952 |
| 0.47 | 0.370 | -0.006 | 0.343 | 4.953 |
| 0.56 | 0.380 | 0.000 | 0.345 | 4.953 |
| 0.65 | 0.392 | 0.005 | 0.347 | 4.953 |
| 0.74 | 0.405 | 0.010 | 0.345 | 4.952 |
| 0.82 | 0.414 | 0.013 | 0.346 | 4.954 |

Hop 5 takes the ion from the site of atom 14 in cell [0 0 0] to that of atom 11. At the highest image its neighbours are N at 3.29, N at 3.34, N at 3.40, N at 3.42, N at 3.43, N at 3.48 Å.

| Path (Å) | x | y | z | Energy (eV) |
| --- | --- | --- | --- | --- |
| 0.00 | 0.650 | 0.957 | 0.537 | 4.971 |
| 0.13 | 0.664 | 0.954 | 0.534 | 4.968 |
| 0.26 | 0.680 | 0.950 | 0.529 | 4.969 |
| 0.38 | 0.692 | 0.946 | 0.525 | 4.969 |
| 0.48 | 0.701 | 0.942 | 0.520 | 4.970 |
| 0.58 | 0.703 | 0.938 | 0.516 | 4.971 |
| 0.68 | 0.700 | 0.934 | 0.512 | 4.971 |
| 0.78 | 0.690 | 0.929 | 0.509 | 4.972 |
| 0.87 | 0.682 | 0.926 | 0.505 | 4.974 |

Hop 6 takes the ion from the site of atom 15 in cell [0 0 0] to that of atom 5. At the highest image its neighbours are N at 3.23, N at 3.50, N at 3.50, N at 3.50, N at 3.56, Sb at 3.75 Å.

| Path (Å) | x | y | z | Energy (eV) |
| --- | --- | --- | --- | --- |
| 0.00 | 0.639 | 0.393 | 0.328 | 4.947 |
| 0.11 | 0.628 | 0.385 | 0.328 | 4.944 |
| 0.21 | 0.617 | 0.377 | 0.328 | 4.943 |
| 0.32 | 0.606 | 0.368 | 0.328 | 4.942 |
| 0.43 | 0.596 | 0.359 | 0.329 | 4.942 |
| 0.54 | 0.586 | 0.350 | 0.330 | 4.941 |
| 0.65 | 0.576 | 0.341 | 0.331 | 4.941 |
| 0.77 | 0.566 | 0.332 | 0.332 | 4.942 |
| 0.89 | 0.556 | 0.323 | 0.334 | 4.944 |

Hop 7 takes the ion from the site of atom 17 in cell [0 0 0] to that of atom 2. At the highest image its neighbours are N at 3.29, N at 3.29, N at 3.47, Se at 3.55, Se at 3.59, Se at 3.59 Å.

| Path (Å) | x | y | z | Energy (eV) |
| --- | --- | --- | --- | --- |
| 0.00 | 0.113 | 0.718 | 0.586 | 4.963 |
| 0.15 | 0.097 | 0.718 | 0.591 | 4.960 |
| 0.29 | 0.075 | 0.717 | 0.596 | 4.960 |
| 0.43 | 0.055 | 0.715 | 0.601 | 4.961 |
| 0.56 | 0.037 | 0.713 | 0.605 | 4.962 |
| 0.68 | 0.027 | 0.708 | 0.609 | 4.964 |
| 0.81 | 0.024 | 0.701 | 0.612 | 4.965 |
| 0.94 | 0.024 | 0.696 | 0.613 | 4.969 |
| 1.06 | 0.019 | 0.693 | 0.614 | 4.976 |

Hop 8 takes the ion from the site of atom 9 in cell [0 0 0] to that of atom 4. At the highest image its neighbours are Ta at 1.92, Ta at 1.94, Ta at 2.38, N at 2.50, N at 2.79, Ta at 2.85 Å.

| Path (Å) | x | y | z | Energy (eV) |
| --- | --- | --- | --- | --- |
| 0.00 | 0.434 | 0.436 | 0.795 | 1.052 |
| 0.36 | 0.444 | 0.430 | 0.794 | 1.150 |
| 0.74 | 0.464 | 0.412 | 0.791 | 1.638 |
| 1.11 | 0.499 | 0.391 | 0.789 | 1.976 |
| 1.64 | 0.571 | 0.361 | 0.787 | 1.529 |
| 2.17 | 0.660 | 0.337 | 0.789 | 0.668 |
| 2.72 | 0.744 | 0.321 | 0.795 | 0.094 |
| 3.27 | 0.782 | 0.314 | 0.799 | 0.055 |
| 3.81 | 0.813 | 0.308 | 0.802 | 0.446 |

Hop 9 takes the ion from the site of atom 9 in cell [1 0 0] to that of atom 4. At the highest image its neighbours are Ta at 1.92, Ta at 1.94, Ta at 2.42, N at 2.51, N at 2.79, Ta at 2.85 Å.

| Path (Å) | x | y | z | Energy (eV) |
| --- | --- | --- | --- | --- |
| 0.00 | 1.355 | 0.436 | 0.795 | 1.051 |
| 0.32 | 1.344 | 0.434 | 0.795 | 1.070 |
| 0.63 | 1.323 | 0.425 | 0.794 | 1.295 |
| 0.93 | 1.283 | 0.408 | 0.791 | 1.764 |
| 1.24 | 1.232 | 0.390 | 0.789 | 2.006 |
| 1.94 | 1.092 | 0.352 | 0.788 | 1.265 |
| 2.64 | 0.951 | 0.325 | 0.794 | 0.212 |
| 3.36 | 0.894 | 0.313 | 0.798 | 0.000 |
| 4.07 | 0.853 | 0.307 | 0.802 | 0.441 |

Hop 10 takes the ion from the site of atom 9 in cell [1 0 0] to that of atom 7. At the highest image its neighbours are Ta at 1.88, Ta at 1.90, N at 2.70, N at 2.76, N at 2.79, Ta at 2.84 Å. The tries that converged had saddles at 0.816, 0.806 and 0.809 eV.

| Path (Å) | x | y | z | Energy (eV) |
| --- | --- | --- | --- | --- |
| 0.00 | 1.340 | 0.470 | 0.788 | 0.576 |
| 0.69 | 1.314 | 0.496 | 0.778 | 0.613 |
| 1.38 | 1.212 | 0.527 | 0.778 | 0.806 |
| 1.80 | 1.145 | 0.545 | 0.779 | 0.652 |
| 2.23 | 1.077 | 0.563 | 0.781 | 0.276 |
| 2.68 | 1.024 | 0.581 | 0.783 | 0.014 |
| 3.14 | 1.013 | 0.581 | 0.781 | 0.099 |
| 3.61 | 0.996 | 0.585 | 0.781 | 0.431 |
| 4.07 | 0.996 | 0.588 | 0.781 | 0.440 |

Hop 11 takes the ion from the site of atom 9 in cell [0 0 0] to that of atom 7. At the highest image its neighbours are Ta at 1.88, Ta at 1.89, N at 2.70, N at 2.75, N at 2.77, Ta at 2.87 Å. The tries that converged had saddles at 0.762, 0.766 and 0.757 eV.

| Path (Å) | x | y | z | Energy (eV) |
| --- | --- | --- | --- | --- |
| 0.00 | 0.479 | 0.474 | 0.787 | 0.577 |
| 0.46 | 0.503 | 0.490 | 0.780 | 0.560 |
| 0.93 | 0.565 | 0.510 | 0.776 | 0.609 |
| 1.38 | 0.662 | 0.529 | 0.778 | 0.757 |
| 1.81 | 0.750 | 0.547 | 0.780 | 0.602 |
| 2.24 | 0.840 | 0.565 | 0.782 | 0.228 |
| 2.69 | 0.903 | 0.582 | 0.783 | 0.010 |
| 3.16 | 0.915 | 0.583 | 0.782 | 0.110 |
| 3.62 | 0.936 | 0.588 | 0.782 | 0.443 |

Hop 12 takes the ion from the site of atom 18 in cell [1 0 0] to that of atom 4. At the highest image its neighbours are Ta at 1.87, Ta at 1.93, N at 2.72, N at 2.81, N at 2.86, Ta at 2.90 Å.

| Path (Å) | x | y | z | Energy (eV) |
| --- | --- | --- | --- | --- |
| 0.00 | 1.204 | 0.133 | 0.808 | 1.052 |
| 0.49 | 1.179 | 0.134 | 0.808 | 1.121 |
| 0.99 | 1.121 | 0.145 | 0.808 | 1.631 |
| 1.53 | 1.073 | 0.171 | 0.806 | 2.538 |
| 2.07 | 1.013 | 0.204 | 0.806 | 2.831 |
| 2.63 | 0.937 | 0.237 | 0.805 | 2.332 |
| 3.21 | 0.884 | 0.267 | 0.803 | 1.561 |
| 3.80 | 0.861 | 0.280 | 0.803 | 1.294 |
| 4.38 | 0.848 | 0.285 | 0.801 | 1.242 |

Hop 13 takes the ion from the site of atom 18 in cell [0 0 0] to that of atom 4. At the highest image its neighbours are Ta at 1.87, Ta at 1.94, N at 2.73, N at 2.82, N at 2.82, Se at 2.97 Å.

| Path (Å) | x | y | z | Energy (eV) |
| --- | --- | --- | --- | --- |
| 0.00 | 0.294 | 0.133 | 0.807 | 1.052 |
| 0.44 | 0.320 | 0.136 | 0.806 | 1.107 |
| 0.89 | 0.382 | 0.149 | 0.804 | 1.762 |
| 1.36 | 0.449 | 0.173 | 0.802 | 2.545 |
| 1.84 | 0.531 | 0.201 | 0.802 | 2.789 |
| 2.38 | 0.634 | 0.232 | 0.802 | 2.396 |
| 2.93 | 0.725 | 0.261 | 0.801 | 1.558 |
| 3.48 | 0.774 | 0.276 | 0.801 | 1.283 |
| 4.03 | 0.792 | 0.281 | 0.800 | 1.243 |

Hop 49 takes the ion from the site of atom 7 in cell [−1 0 0] to that of atom 2. At the highest image its neighbours are Ta at 1.95, Ta at 2.01, Ta at 2.01, N at 2.52, N at 2.52, N at 2.55 Å.

| Path (Å) | x | y | z | Energy (eV) |
| --- | --- | --- | --- | --- |
| 0.00 | -0.031 | 0.599 | 0.780 | 4.963 |
| 0.54 | -0.030 | 0.600 | 0.778 | 4.958 |
| 1.08 | -0.029 | 0.600 | 0.778 | 4.966 |
| 1.62 | -0.029 | 0.600 | 0.778 | 5.012 |
| 2.14 | -0.028 | 0.601 | 0.780 | 5.173 |
| 2.66 | -0.025 | 0.604 | 0.783 | 5.330 |
| 4.46 | -0.045 | 0.605 | 0.714 | 1.499 |
| 6.27 | -0.035 | 0.640 | 0.662 | 0.737 |
| 8.09 | 0.005 | 0.685 | 0.614 | 0.573 |

A hop's forward barrier is its saddle less its start, and its backward one the saddle less its end. The last column is the furthest that any other atom ends from where it began, which is large when the hop rearranges its surroundings.

| Hop | Length (Å) | Start (eV) | Saddle (eV) | End (eV) | Forward (eV) | Back (eV) | Steps | Others move (Å) |
| --- | --- | --- | --- | --- | --- | --- | --- | --- |
| 1 | 1.10 | 4.940 | 4.940 | 4.940 | 0.000 | 0.000 | 97 | 0.08 |
| 2 | 1.10 | 4.920 | 4.929 | 4.929 | 0.009 | 0.000 | 31 | 0.12 |
| 3 | 1.10 | 4.956 | 4.957 | 4.957 | 0.000 | 0.000 | 34 | 0.09 |
| 4 | 1.10 | 4.958 | 4.958 | 4.954 | 0.000 | 0.004 | 153 | 0.11 |
| 5 | 1.10 | 4.971 | 4.974 | 4.974 | 0.003 | 0.000 | 97 | 0.07 |
| 6 | 1.10 | 4.947 | 4.947 | 4.944 | 0.000 | 0.003 | 34 | 0.08 |
| 7 | 1.10 | 4.963 | 4.976 | 4.976 | 0.012 | 0.000 | 129 | 0.10 |
| 8 | 2.46 | 1.052 | 1.976 | 0.446 | 0.924 | 1.531 | 141 | 0.21 |
| 9 | 2.46 | 1.051 | 2.006 | 0.441 | 0.955 | 1.566 | 168 | 0.22 |
| 10 | 2.55 | 0.576 | 0.806 | 0.440 | 0.230 | 0.366 | 185 | 0.41 |
| 11 | 2.55 | 0.577 | 0.757 | 0.443 | 0.180 | 0.314 | 199 | 0.39 |
| 12 | 2.67 | 1.052 | 2.831 | 1.242 | 1.779 | 1.588 | 156 | 0.76 |
| 13 | 2.67 | 1.052 | 2.789 | 1.243 | 1.737 | 1.546 | 171 | 0.77 |
| 14 | 3.14 | did not converge |  |  |  |  |  |  |
| 15 | 3.16 | did not converge |  |  |  |  |  |  |
| 16 | 3.22 | did not converge |  |  |  |  |  |  |
| 17 | 3.22 | did not converge |  |  |  |  |  |  |
| 18 | 3.23 | did not converge |  |  |  |  |  |  |
| 19 | 3.23 | did not converge |  |  |  |  |  |  |
| 20 | 3.24 | did not converge |  |  |  |  |  |  |
| 21 | 3.24 | did not converge |  |  |  |  |  |  |
| 22 | 3.27 | did not converge |  |  |  |  |  |  |
| 23 | 3.28 | did not converge |  |  |  |  |  |  |
| 24 | 3.29 | did not converge |  |  |  |  |  |  |
| 25 | 3.30 | did not converge |  |  |  |  |  |  |
| 26 | 3.31 | did not converge |  |  |  |  |  |  |
| 27 | 3.32 | did not converge |  |  |  |  |  |  |
| 28 | 3.32 | did not converge |  |  |  |  |  |  |
| 29 | 3.36 | did not converge |  |  |  |  |  |  |
| 30 | 3.37 | did not converge |  |  |  |  |  |  |
| 31 | 3.37 | did not converge |  |  |  |  |  |  |
| 32 | 3.37 | did not converge |  |  |  |  |  |  |
| 33 | 3.38 | did not converge |  |  |  |  |  |  |
| 34 | 3.38 | did not converge |  |  |  |  |  |  |
| 35 | 3.39 | did not converge |  |  |  |  |  |  |
| 36 | 3.41 | did not converge |  |  |  |  |  |  |
| 37 | 3.43 | did not converge |  |  |  |  |  |  |
| 38 | 3.43 | did not converge |  |  |  |  |  |  |
| 39 | 3.44 | did not converge |  |  |  |  |  |  |
| 40 | 3.44 | did not converge |  |  |  |  |  |  |
| 41 | 3.45 | did not converge |  |  |  |  |  |  |
| 42 | 3.47 | did not converge |  |  |  |  |  |  |
| 43 | 3.48 | did not converge |  |  |  |  |  |  |
| 44 | 3.49 | did not converge |  |  |  |  |  |  |
| 45 | 3.49 | did not converge |  |  |  |  |  |  |
| 46 | 3.52 | did not converge |  |  |  |  |  |  |
| 47 | 3.53 | did not converge |  |  |  |  |  |  |
| 48 | 3.56 | did not converge |  |  |  |  |  |  |
| 49 | 3.82 | 4.963 | 5.330 | 0.573 | 0.367 | 4.757 | 375 | 0.44 |

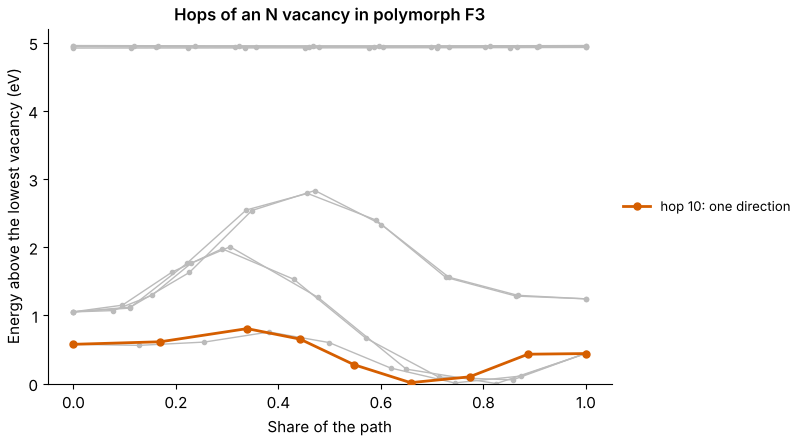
The energy along the ten lowest hops of an N vacancy in polymorph F3, with a point for each image of the band. The coloured ones are those that first open a way across the crystal.

The ends also give a vacancy's energy on each kind of site. Where the lowest and highest differ, the vacancy can relax in more than one way.

| Atoms | Lowest end (eV) | Highest end (eV) |
| --- | --- | --- |
| 9 | 0.440 | 0.446 |
| 7 | 0.573 | 0.577 |
| 4 | 1.051 | 1.052 |
| 18 | 1.242 | 1.243 |
| 3 | 4.920 | 4.920 |
| 16 | 4.929 | 4.929 |
| 10 | 4.940 | 4.940 |
| 8 | 4.940 | 4.940 |
| 15 | 4.944 | 4.944 |
| 5 | 4.947 | 4.947 |
| 6 | 4.954 | 4.954 |
| 12 | 4.956 | 4.956 |
| 13 | 4.957 | 4.957 |
| 1 | 4.958 | 4.958 |
| 2 | 4.963 | 4.963 |
| 11 | 4.971 | 4.971 |
| 14 | 4.974 | 4.974 |
| 17 | 4.976 | 4.976 |

An easy hop may only rattle a vacancy between two sites. So the hops and their copies under the symmetry were added in order of their saddles, until they joined a site to its own image in another cell. That saddle, measured from the lowest vacancy, is the barrier to crossing the crystal.

| Crosses | Barrier (eV) | Set by hop |
| --- | --- | --- |
| along [1 0 0] | 0.806 | 10 |

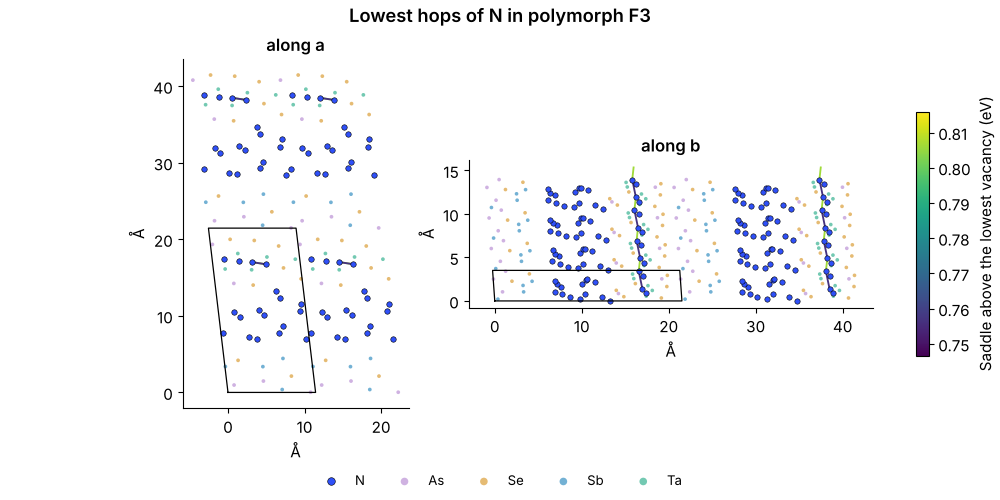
The N sites of polymorph F3 (outlined) and the hops between them whose saddles lie at most 0.81 eV above the lowest vacancy, drawn as straight lines and coloured by that height. They cross the crystal along [1 0 0]. The black outline is the smallest cell (a, b, c = 3.56, 11.58, 21.65 Å; α, β, γ = 96°, 93°, 99°), whose axes needn't be the conventional cell's. Hops that overlap in projection may lie at different depths.

A vacancy's strain and charge reach its images, so the limiting hop was found again in 5×2×1 cells (400 sites, 17.6 Å wide). The largest of the changes in a hop's forward barrier, its backward barrier and its saddle's height above the band's lowest point is taken as the error, or 0.01 eV if it's less.

| Hop | The band's energies in the larger box (eV) | Forward and back there (eV) | In the first box (eV) |
| --- | --- | --- | --- |
| 10 | 0.000, -0.030, -0.064, 0.041, 0.146, -0.095, -0.534, -0.509, -0.208 | 0.146, 0.354 | 0.230, 0.366 |

An N vacancy crosses the crystal along [1 0 0] over 0.81 ± 0.11 eV. The error is the change in the limiting hop's own barrier in a larger box,
  though a way in more directions may need an earlier row's hop too, and share its error. It leaves out any change in that hop's height above the lowest vacancy, and the potential's own error. The barrier in another direction isn't known, as the bands that would join the sites that way did not converge. Of the 49 bands, 35 did not converge and are left out, so an easier way may exist.

With no vacancies put in, the molecular dynamics of the perfect crystal resolved a D for N at 300, 600, 900, 1225 and 1525 K. At 1525 K it was 4.7 × 10⁻⁴ cm²/s, with 112 of 144 atoms beyond 2 Å and 112 beyond 6 Å. Of the other atoms 60% went beyond 2 Å, so this may be a part of the box that slid, and not this ion's own motion.

The bands of polymorph F3 start from the undistorted cell, and after molecular dynamics at 300 K the crystal relaxes to a form 2.1 meV per atom below its undistorted cell, in which the barriers may differ.

N has a bond to N at 14 of its 18 sites, so the cell's charge, taken from its nominal one, needn't be that of a vacancy there.

Further known sources of error: forms, sites, paths or phases that the search missed.

